# Simulated properties of HfMo3F22, polymorph S2 (part 2 of 2)

The nominal charges in HfMo3F22 are Hf +4, Mo +6 and F -1. A structure search gave the polymorphs and their orderings their names. “The learned potential” is the interatomic potential of that search. PET-MAD and PET-OMat are open learned potentials, and are named wherever they're used. These logs supplement a report on the compound, whose other calculations supply the inputs that aren't derived here.

S2, an ordered state, as relaxed in r²SCAN+rVV10 with no U, in fractional coordinates:
P1; a 5.008, b 12.181, c 12.401, α 111.4, β 90.4, γ 90.1
Hf 0.319 0.087 0.968
Hf 0.820 0.938 0.042
Mo 0.819 0.876 0.572
Mo 0.820 0.335 0.843
Mo 0.320 0.149 0.438
Mo 0.319 0.690 0.166
Mo 0.320 0.604 0.707
Mo 0.819 0.422 0.303
F 0.474 0.458 0.662
F 0.123 0.484 0.386
F 0.019 0.626 0.082
F 0.460 0.001 0.398
F 0.968 0.893 0.444
F 0.676 0.483 0.889
F 0.985 0.790 0.978
F 0.620 0.751 0.252
F 0.175 0.297 0.481
F 0.657 0.939 0.178
F 0.483 0.086 0.831
F 0.149 0.038 0.106
F 0.154 0.236 0.031
F 0.520 0.356 0.217
F 0.970 0.188 0.803
F 0.120 0.939 0.657
F 0.171 0.751 0.752
F 0.673 0.858 0.699
F 0.667 0.313 0.968
F 0.121 0.399 0.927
F 0.965 0.729 0.528
F 0.514 0.814 0.490
F 0.520 0.275 0.757
F 0.968 0.352 0.716
F 0.679 0.024 0.612
F 0.649 0.111 0.069
F 0.463 0.543 0.120
F 0.171 0.674 0.294
F 0.020 0.087 0.353
F 0.467 0.168 0.311
F 0.473 0.713 0.042
F 0.170 0.837 0.207
F 0.172 0.133 0.566
F 0.625 0.212 0.520
F 0.178 0.579 0.832
F 0.619 0.670 0.793
F 0.968 0.275 0.258
F 0.674 0.402 0.430
F 0.018 0.541 0.623
F 0.466 0.624 0.580
F 0.960 0.446 0.177
F 0.666 0.568 0.348
F 0.990 0.988 0.904
F 0.490 0.914 0.941
Hf has 6 F at 1.88–2.19 Å; Mo has 6 F at 1.83–1.84 Å.
By those neighbours, the Hf polyhedra share edges with one another and form chains; no two Mo share an anion. All the bonds between cations and anions together form isolated groups and chains.

A calculation below may use another cell or other axes, or relax the structure again.

## Surface energies, cleavage and equilibrium shape of HfMo₃F₂₂, polymorph S2

### Set-up

The slabs are cut from polymorph S2, as DFT relaxed it. Miller indices refer to the conventional P-1 cell with a = 5.008, b = 12.181 and c = 12.401 Å, α = 111.4°, β = 90.4° and γ = 90.1°.

A face's energy γ is what it costs to make a unit of its area, found from a slab with two faces: γ = (E_slab − N e_crystal)/2A, where the slab has N atoms and A is the area of one side. It sets which faces a crystal shows, where it cleaves, and how much small particles or thin films pay for their surface.

The many faces and cuts are ranked first in PET-MAD, an open machine-learned potential trained on r²SCAN, with the D3 dispersion correction added. D3 alone treats Mo as Ag. The faces tried are the lattice's densest planes and those whose planes of atoms lie furthest apart. Each is cut between every two planes of atoms, through a plane whose atoms can be shared between the two sides, and along the path that breaks the weakest bonds, which needn't be flat. Every slab has the crystal's own composition. The lowest cuts are relaxed with their middle held, first in their own symmetry and then after a random shake of 0.1 Å.

### The ranking in PET-MAD

| Face | Spacing of lattice planes (Å) | Widest empty space between planes of atoms (Å) | Faces of its kind, with their opposites |
| --- | --- | --- | --- |
| (001) | 11.55 | 0.61 | 2 |
| (010) | 11.34 | 0.65 | 2 |
| (0 1 −1) | 10.15 | 0.42 | 2 |
| (011) | 6.93 | 0.37 | 2 |
| (0 1 −2) | 6.13 | 0.49 | 2 |
| (0 2 −1) | 6.04 | 0.32 | 2 |
| (100) | 5.01 | 0.70 | 2 |
| (1 0 −1) | 4.61 | 0.24 | 2 |
| (1 −1 0) | 4.59 | 0.24 | 2 |
| (101) | 4.58 | 0.26 | 2 |
| (012) | 4.52 | 2.03 | 2 |
| (212) | 2.18 | 1.44 | 2 |
| (1 −5 1) | 2.17 | 1.39 | 2 |
| (1 3 −5) | 2.17 | 1.38 | 2 |
| (0 4 −3) | 2.83 | 1.04 | 2 |

(212), (1 −5 1), (1 3 −5) and (0 4 −3) gave no usable slab, being too large or rejected as below.

For the cuts that were relaxed the program returned the following, with energies in J/m². Each relaxation has at most 90 steps, and a shake is kept only if it gains over 0.02 J/m² and 4%. A result is rejected if an atom moves over 3 Å, atoms come too close, the slab swells by 2.4 Å or its surface energy falls below −0.03 J/m², which may also drop a real reconstruction. Broken bonds are counted for one surface cell, whose area is given. A bond's cutoff is put in the widest gap among that pair's distances in the crystal, between 1.15 and 1.4 times the shortest, which gives 2.41 Å for Hf–F and 2.33 Å for Mo–F.

| Face | Atoms | Area (Å²) | Like sides | Broken bonds | Largest move (Å) | As cut | Relaxed | Shaken |
| --- | --- | --- | --- | --- | --- | --- | --- | --- |
| (012) | 104 | 155.8 | yes | none | 0.07 | 0.106 | 0.105 | 0.105 |
| (011) | 104 | 101.7 | no | none | 0.14 | 0.125 | 0.122 | 0.122 |
| (011) | 104 | 101.7 | no | none | 0.11 | 0.125 | 0.123 | 0.122 |
| (001) | 52 | 61.0 | no | none | 0.15 | 0.130 | 0.128 | 0.128 |
| (001) | 52 | 61.0 | yes | none | 0.10 | 0.131 | 0.130 | 0.130 |
| (0 2 −1) | 104 | 116.7 | no | none | 0.20 | 0.137 | 0.132 | 0.132 |
| (0 1 −1) | 52 | 69.4 | no | none | 0.19 | 0.141 | 0.136 | 0.136 |
| (0 1 −2) | 104 | 115.0 | no | none | 0.16 | 0.141 | 0.138 | 0.138 |
| (010) | 52 | 62.1 | yes | none | 0.15 | 0.141 | 0.139 | 0.139 |
| (010) | 52 | 62.1 | no | none | 0.15 | 0.142 | 0.141 | 0.141 |
| (010) | 52 | 62.1 | no | none | 0.16 | 0.143 | 0.141 | 0.141 |
| (0 1 −1) | 52 | 69.4 | yes | none | 0.26 | 0.156 | 0.154 | 0.154 |
| (1 −1 0) | 104 | 153.5 | yes | 2 Hf–F | 0.93 | 0.243 | 0.198 | 0.198 |
| (1 0 −1) | 104 | 152.8 | no | 2 Hf–F | 0.81 | 0.246 | 0.207 | 0.207 |
| (100) | 104 | 140.6 | yes | 2 Hf–F | 0.91 | 0.252 | 0.209 | 0.208 |
| (101) | 104 | 153.8 | yes | 2 Hf–F | 0.81 | 0.246 | 0.210 | 0.210 |
| (1 −1 0) | 104 | 153.5 | no | 2 Hf–F | 0.63 | 0.250 | 0.212 | 0.212 |
| (1 −1 0) | 104 | 153.5 | no | 2 Hf–F | 0.82 | 0.484 | 0.302 | 0.302 |
| (1 0 −1) | 104 | 152.8 | no | 2 Hf–F | 0.83 | 0.491 | 0.309 | 0.309 |
| (100) | 104 | 140.6 | no | 2 Hf–F | 2.51 | 0.515 | 0.333 | 0.332 |
| (0 1 −1) | 52 | 69.4 | yes | 2 Mo–F, 4 Hf–F | 2.83 | 1.764 | 0.336 | 0.336 |
| (010) | 52 | 62.1 | yes | 2 Mo–F, 4 Hf–F | 2.87 | 2.259 | 0.342 | 0.342 |
| (012) | 104 | 155.8 | no | 1 Hf–F | 2.22 | 0.482 | 0.344 | 0.343 |
| (101) | 104 | 153.8 | no | 2 Hf–F | 1.14 | 0.487 | 0.356 | 0.356 |
| (001) | 52 | 61.0 | yes | 6 Hf–F | 2.87 | 2.805 | 0.526 (cut to 40 steps, as more were rejected) | 0.362 |
| (100) | 104 | 140.6 | no | 6 Mo–F, 2 Hf–F | 2.73 | 2.112 | 0.509 | rejected |
| (0 1 −2) | 104 | 115.0 | yes | 2 Mo–F, 4 Hf–F | 2.10 | 1.384 | 0.904 | 0.904 |
| (0 1 −2) | 104 | 115.0 | no | 4 Mo–F, 4 Hf–F | 1.99 | 2.142 | 0.962 (cut to 40 steps, as more were rejected) | rejected |
| (0 2 −1) | 104 | 116.7 | no | 4 Mo–F | 1.29 | 1.775 | 1.028 | 1.028 |
| (0 2 −1) | 104 | 116.7 | no | 4 Mo–F | 1.29 | 1.788 | 1.029 | 1.029 |
| (0 2 −1) | 104 | 116.7 | no | 6 Mo–F | 2.47 | 2.586 | 1.054 (cut to 40 steps, as more were rejected) | rejected |
| (0 1 −2) | 104 | 115.0 | yes | 4 Mo–F | 2.68 | 1.793 | 1.110 | 1.108 |
| (011) | 104 | 101.7 | yes | 2 Mo–F, 6 Hf–F | 1.81 | 2.770 | 1.169 | 1.170 |
| (1 0 −1) | 104 | 152.8 | no | 4 Hf–F, 6 Mo–F | 2.94 | 2.829 | 1.192 | rejected |
| (010) | 52 | 62.1 | no | 2 Mo–F | 1.64 | 1.580 | 1.243 | rejected |
| (101) | 104 | 153.8 | yes | 6 Mo–F, 2 Hf–F | 1.14 | 2.045 | 1.364 (cut to 40 steps, as more were rejected) | rejected |
| (0 1 −1) | 52 | 69.4 | no | 6 Mo–F | 1.58 | 4.204 | 1.634 | 1.629 |
| (001) | 52 | 61.0 | no | 4 Mo–F | 2.03 | 2.952 | 1.983 | 1.983 |

A face's best cut is its lowest, though a tie within 5% goes to one with like sides, and then to the one with fewest atoms. The whole ranking took 12 minutes on a machine with 16 CPU cores.

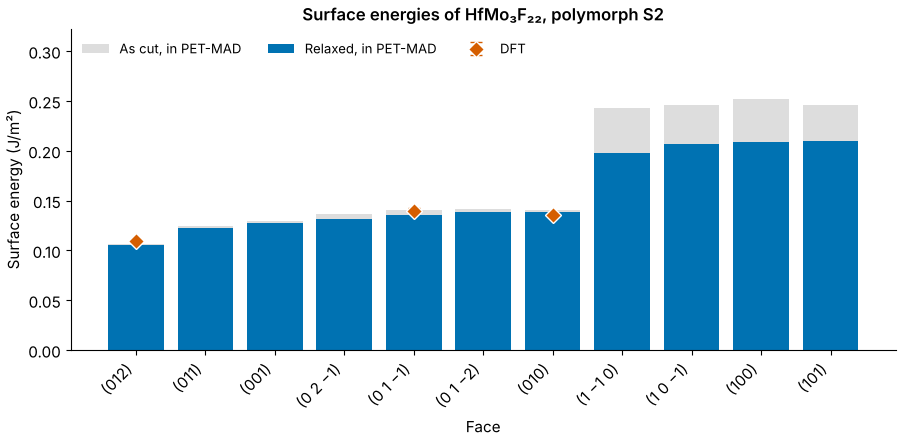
The energy of each face's best cut, before and after relaxing in PET-MAD, and in DFT for the faces that were run there, with their numerical errors where those are larger than the markers.

### The equilibrium shape

By Wulff's construction, the shape of least surface energy for its volume has each face at a distance from the centre in proportion to its γ. A face whose plane lies outside the others' doesn't appear. Where a slab's sides differ, both get their mean energy.

| Face | γ (J/m²) | Share of the area |
| --- | --- | --- |
| (012) | 0.105 | 30% |
| (011) | 0.122 | 1% |
| (001) | 0.128 | 3% |
| (0 2 −1) | 0.132 | 16% |
| (0 1 −1) | 0.136 | 11% |
| (0 1 −2) | 0.138 | 8% |
| (010) | 0.139 | 6% |
| (1 −1 0) | 0.198 | 9% |
| (1 0 −1) | 0.207 | 6% |
| (100) | 0.209 | 6% |
| (101) | 0.210 | 6% |

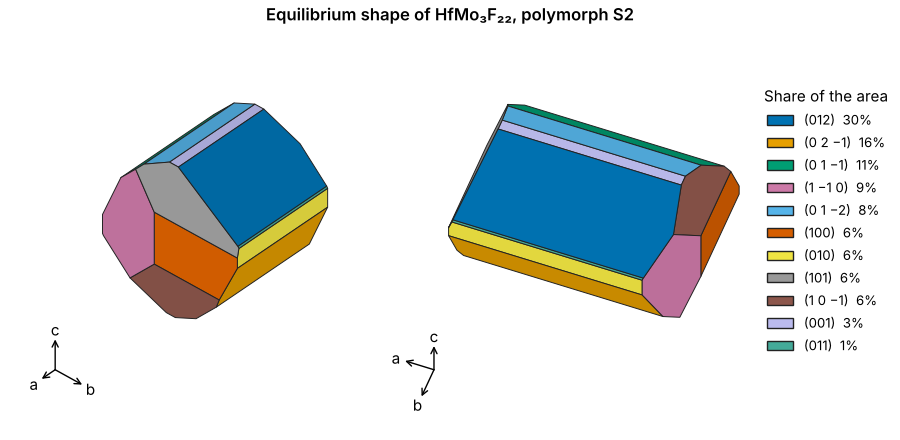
The equilibrium shape by Wulff's construction from PET-MAD's surface energies, seen from two directions. Faces that symmetry makes equal share a colour with their opposites, and the arrows are the cell's edges. It lacks (212), (1 −5 1), (1 3 −5), (0 4 −3), which gave no usable slab.

The mean over the area is Σ share × γ = 0.144 J/m², and the faces' spread about it is 27% of that. With the distances in units of γ, the shape has an area of 0.4122 and a volume of 0.01982, so its shape factor A/V^(2/3) is 5.63, against (36π)^(1/3) = 4.84 for a sphere. The crystal has 13.55 Å³ an atom, so a particle whose volume is that of a cube of side L has a surface energy per atom of 9.00 meV/Å² × 5.63 × 13.55 Å³/L, which is 14 meV for 5 nm, 3 meV for 20 nm and 1 meV for 100 nm.

### Slabs in DFT

The faces (012), (010) and (0 1 −1) are calculated in r²SCAN+rVV10, in VASP with a 600 eV cutoff. Each run starts from PET-MAD's slab. After each DFT point, the next geometry is the least of PET-MAD's energy with its slope corrected to DFT's forces, within 0.2 Å.

#### The (012) face

The slab has 104 atoms in 2 repeats of the crystal, and as cut is 7.0 Å thick between its outermost atoms, with 15.0 Å of vacuum. Its surface cell is 5.008 by 31.109 Å at 89.9°, with an area of 155.81 Å², and its k-mesh is 3×1×1. The cut breaks no bond of the crystal's first shells. For speed the projectors are applied in real space, here and in the crystal's run. A symmetry turns one side into the other, so the slab has no dipole. The 44 atoms nearest the middle are held.

The crystal itself is calculated first, in a cell with the same surface vectors and a 3×1×3 mesh, so that errors of the mesh cancel. VASP printed:

```
  FREE ENERGIE OF THE ION-ELECTRON SYSTEM (eV)
  ---------------------------------------------------
  free  energy   TOTEN  =      -531.37269865 eV

  energy  without entropy=     -531.37269865  energy(sigma->0) =     -531.37269865

 POSITION                                       TOTAL-FORCE (eV/Angst)
 -----------------------------------------------------------------------------------
      2.37272     19.36228      1.17075        -0.000733      0.006782      0.010817
      0.61113     33.31638      3.31514        -0.001842      0.003470     -0.000492
      0.07206      6.38275      1.21515         0.001891     -0.005553      0.006477
      2.31038     27.75047      1.24130         0.003408      0.007274      0.009434
      4.85187     26.12917      1.16633        -0.004830     -0.002183      0.011257
      3.36322     17.71261      3.34060         0.001930     -0.009367     -0.012486
      4.91950      9.11823      1.01316        -0.008272      0.006767      0.003989
      3.10594     37.45664      3.31455        -0.000234      0.006223     -0.005845
      0.86870     30.38348      3.33368        -0.002142     -0.006340     -0.011840
      3.25124      9.10859      3.49826         0.006906      0.003218     -0.000798
      2.41009     13.72007      1.02519        -0.007669     -0.002772      0.000159
      0.71329     10.84030      3.28429         0.009228      0.004137      0.003242
      0.73854     13.71037      3.50779         0.009050     -0.008017     -0.003487
      2.62156     33.29244      1.21215        -0.003672     -0.002026     -0.000537
      4.84914     15.11294      1.22629         0.001523     -0.001828      0.003125
      0.58497     24.84325      3.30435         0.002926      0.003586      0.004100
      0.84039     21.91225      3.30758        -0.001870     -0.005153     -0.009996
      3.35242     23.57076      3.31718         0.002690      0.003963     -0.009054
      3.31165     15.12315      3.28455        -0.001636      0.001119      0.000243
      0.57917     16.44797      3.30651         0.000973      0.004085     -0.005503
      4.83490     23.55885      1.19043         0.000515      0.004542      0.010369
      2.57873     24.85012      1.22581         0.003620     -0.002182     -0.002399
      2.59644     16.48094      1.20565         0.004497     -0.005831      0.006806
      4.84253     17.70361      1.17883        -0.008629     -0.008393      0.011618
      3.38965     26.19030      3.28216        -0.004404     -0.005134     -0.008176
      3.21807     11.98311      3.28642         0.007842     -0.001609      0.002976
      2.29603      5.11698      1.17908        -0.002905      0.008919      0.013520
      0.85972     36.23590      3.34278         0.006385      0.006201     -0.012464
      0.10765     29.09969      1.22013        -0.000395     -0.004939     -0.002973
      2.35051     30.36975      1.20710        -0.000848     -0.002612      0.005078
      2.34969      7.70615      1.23638        -0.003759     -0.000556     -0.002766
      0.85521     38.82686      3.29439        -0.005460     -0.001227     -0.004285
      0.84930     27.81253      3.35799         0.003259      0.001860     -0.012396
      3.12244     29.09062      3.29840        -0.002118      0.000120      0.001726
      0.87271     19.29272      3.25901         0.006591      0.003605     -0.002696
      3.07932     20.64469      3.31166         0.006189      0.002267     -0.000251
      4.86245     32.02639      1.21633         0.000116      0.006902      0.008286
      3.37328     32.01381      3.34058         0.004305     -0.000551     -0.011403
      0.08566     20.62954      1.20233         0.002629     -0.007206      0.002132
      2.33154     21.93051      1.18600        -0.003265     -0.003004      0.007050
      4.78286      3.53826      1.25710        -0.003386     -0.004376      0.004349
      3.33319     34.58102      3.34989        -0.005877     -0.008645     -0.009832
      4.94599     11.98772      1.23715        -0.008306     -0.002242     -0.002792
      2.44084     10.84532      1.23515        -0.007131      0.001695     -0.000956
      4.09643     24.85967      2.24839         0.000120      0.005697     -0.007473
      4.09155     16.43148      2.25685         0.000298      0.024620      0.000738
      1.60500     29.08144      2.27551        -0.000617     -0.002296      0.008276
      1.56890      6.39797      2.26373         0.000263     -0.017254      0.001364
      1.59334     20.62806      2.24022         0.000110      0.003279     -0.005924
      4.10945     33.31284      2.28086         0.000768      0.002381      0.010544
      1.57714     12.57003      2.26386         0.000429      0.026774     -0.000774
      4.08174     10.25839      2.25778         0.001542     -0.028194     -0.000078
 -----------------------------------------------------------------------------------
    total drift:                                0.008551      0.001535     -0.001583
```

Its 52 atoms have −531.3727 eV, or −10.21871 eV each, and its largest force is 0.028 eV/Å. Those leftover forces are taken off the slab's, and the work that they do is added back to its energy, so that only the face moves the atoms.

The slab's point 1:

```
       N       E                     dE             d eps       ncg     rms          rms(c)
DAV:   1    -0.106415939584E+04   -0.10642E+04   -0.20899E+01  2936   0.185E+01    0.696E+01
DAV:   2    -0.106085208851E+04    0.33073E+01   -0.34970E+00  3272   0.990E+00    0.608E+01
DAV:   3    -0.106284376250E+04   -0.19917E+01   -0.69144E+00  3480   0.112E+01    0.141E+01
DAV:   4    -0.106059277839E+04    0.22510E+01   -0.38146E+00  3376   0.101E+01    0.687E+00
DAV:   5    -0.106065006219E+04   -0.57284E-01   -0.25514E-01  3288   0.228E+00    0.335E+00
DAV:   6    -0.106061759128E+04    0.32471E-01   -0.56296E-02  3408   0.125E+00    0.167E+00
DAV:   7    -0.106061816999E+04   -0.57871E-03   -0.10780E-02  3240   0.352E-01    0.465E-01
DAV:   8    -0.106061797447E+04    0.19552E-03   -0.19772E-03  3152   0.241E-01    0.224E-01
DAV:   9    -0.106061779641E+04    0.17805E-03   -0.97667E-04  3136   0.152E-01    0.175E-01
DAV:  10    -0.106061793135E+04   -0.13493E-03   -0.18185E-04  2184   0.548E-02    0.115E-01
DAV:  11    -0.106061798193E+04   -0.50582E-04   -0.62435E-05  1584   0.476E-02    0.549E-02
DAV:  12    -0.106061809245E+04   -0.11052E-03   -0.96435E-05  1864   0.302E-02    0.374E-02
DAV:  13    -0.106061815187E+04   -0.59415E-04   -0.20342E-05  1280   0.253E-02    0.223E-02
DAV:  14    -0.106061826868E+04   -0.11682E-03   -0.77788E-06  1448   0.590E-02    0.902E-03
DAV:  15    -0.106061834548E+04   -0.76799E-04   -0.13839E-04  2296   0.447E-02    0.222E-02
DAV:  16    -0.106061839440E+04   -0.48912E-04   -0.73641E-05  1640   0.284E-02    0.126E-02
DAV:  17    -0.106061842774E+04   -0.33339E-04   -0.20495E-05  1336   0.186E-02    0.112E-02
DAV:  18    -0.106061844165E+04   -0.13917E-04   -0.11304E-05  1400   0.187E-02
   1 F= -.10606184E+04 E0= -.10606184E+04  d E =-.833362E-48

  FREE ENERGIE OF THE ION-ELECTRON SYSTEM (eV)
  ---------------------------------------------------
  free  energy   TOTEN  =     -1060.61844165 eV

  energy  without entropy=    -1060.61844165  energy(sigma->0) =    -1060.61844165

 POSITION                                       TOTAL-FORCE (eV/Angst)
 -----------------------------------------------------------------------------------
      4.87891      9.13031      7.44628        -0.022680      0.033365      0.075294
      2.36635     13.70804      7.45710        -0.024991     -0.035840      0.072664
      4.85834     26.12405      7.65480        -0.001852      0.001415     -0.013151
      2.37871     19.37543      7.65159        -0.023416      0.025084      0.004259
      4.84657     17.69402      7.66168         0.002362     -0.013511     -0.005776
      2.29857      5.11490      7.67555         0.009390      0.014139     -0.017234
      2.31671     21.94076      7.67710         0.008088     -0.008891     -0.017065
      4.82501     23.55664      7.67335        -0.011700      0.025841      0.006146
      0.08520     20.61610      7.69190         0.017886      0.016264     -0.010952
      2.59981     16.48379      7.69119         0.010712     -0.004330      0.003744
      2.33050     30.37502      7.68843         0.007389      0.002064     -0.014154
      2.57477      2.20548      7.70626        -0.001623     -0.013760     -0.003044
      0.08026      6.38297      7.69447         0.013500     -0.016127      0.003829
      4.80399      0.91347      7.69865         0.002919      0.005082     -0.008819
      0.09963     29.07797      7.71741        -0.001736     -0.001766     -0.013124
      2.57960     24.85905      7.71202         0.026255      0.005455     -0.010839
      4.84081     15.10290      7.72109        -0.005618      0.015553     -0.007345
      2.45410     10.85511      7.71643        -0.007538     -0.004188      0.048015
      2.35188      7.70825      7.72892        -0.021697     -0.016817     -0.007766
      4.95869     11.97940      7.71935        -0.020160     -0.010792      0.039090
      2.33106     27.77620      7.70591        -0.011380      0.023939      0.002086
      4.80741      3.51386      7.72788        -0.027471     -0.037274      0.004831
      0.87508     19.29284      9.74878         0.013273      0.002217     -0.003677
      3.39067     26.19004      9.76826        -0.022399      0.026016      0.014372
      0.71380     10.84190      9.77140         0.019293     -0.008448     -0.045918
      3.31114     15.12410      9.77191        -0.058958     -0.080548      0.034253
      3.21877     11.98450      9.77347         0.031892     -0.015693     -0.049192
      0.81231      7.71804      9.78188        -0.053548      0.056024      0.012089
      3.12289     29.09038      9.78413        -0.058857     -0.004738     -0.022014
      0.58547     24.84191      9.78994         0.016933     -0.002810      0.026004
      0.57949     16.44822      9.79351         0.012507      0.004536      0.008723
      0.84001     21.91306      9.79346        -0.049258      0.052737      0.054216
      3.07992     20.64626      9.79759         0.026863     -0.000207      0.024777
      3.06403      6.34893      9.80228         0.030283      0.009048      0.029539
      0.56779      2.20450      9.80423        -0.046128      0.006750     -0.013822
      3.35199     23.57064      9.80287        -0.013327     -0.014827      0.019138
      0.86794     30.38245      9.81946        -0.003778      0.036185     -0.005130
      3.33015      0.90273      9.82512        -0.003680     -0.041050     -0.002312
      3.36375     17.71342      9.82859         0.009576     -0.028699     -0.030532
      0.81788      5.12723      9.82980        -0.013400      0.013493     -0.002784
      3.28952      3.47045      9.83740         0.059845      0.008421     -0.046425
      0.84975     27.81181      9.84366         0.060633     -0.016071     -0.047487
      3.25073      9.10987      9.98437         0.000694     -0.042169      0.019584
      0.73968     13.71168      9.99514         0.011216      0.017465      0.003781
      4.89793     20.43089     12.02147        -0.011216     -0.017465     -0.003781
      2.38687     25.03270     12.03224        -0.000694      0.042169     -0.019584
      4.78785      6.33075     12.17295        -0.060633      0.016071      0.047487
      2.34809     30.67211     12.17921        -0.059845     -0.008421      0.046425
      4.81973     29.01534     12.18681         0.013400     -0.013493      0.002784
      2.27386     16.42914     12.18802        -0.009576      0.028699      0.030532
      2.26570      2.13078     12.19149         0.003680      0.041050      0.002312
      4.76967      3.76012     12.19716         0.003778     -0.036185      0.005130
      0.01961      0.82901     12.21238         0.046128     -0.006750      0.013822
      2.57358     27.79363     12.21433        -0.030283     -0.009048     -0.029539
      2.28562     10.57193     12.21374         0.013327      0.014827     -0.019138
      2.55769     13.49631     12.21902        -0.026863      0.000207     -0.024777
      0.04966     17.69435     12.22310        -0.012507     -0.004536     -0.008723
      4.79760     12.22951     12.22315         0.049258     -0.052737     -0.054216
      0.04368      9.30065     12.22667        -0.016933      0.002810     -0.026004
      2.51471      5.05219     12.23249         0.058857      0.004738      0.022014
      4.82529     26.42453     12.23473         0.053548     -0.056024     -0.012089
      2.41883     22.15807     12.24314        -0.031892      0.015693      0.049192
      2.32647     19.01846     12.24470         0.058958      0.080548     -0.034253
      4.92380     23.30067     12.24522        -0.019293      0.008448      0.045918
      2.24694      7.95252     12.24835         0.022399     -0.026016     -0.014372
      4.76252     14.84973     12.26783        -0.013273     -0.002217      0.003677
      0.83019     30.62870     14.28873         0.027471      0.037274     -0.004831
      3.30655      6.36636     14.31070         0.011380     -0.023939     -0.002086
      0.67892     22.16316     14.29726         0.020160      0.010792     -0.039090
      3.28573     26.43432     14.28769         0.021697      0.016817      0.007766
      3.18351     23.28746     14.30018         0.007538      0.004188     -0.048015
      0.79680     19.03967     14.29552         0.005618     -0.015553      0.007345
      3.05801      9.28351     14.30459        -0.026255     -0.005455      0.010839
      0.52952      5.06459     14.29920         0.001736      0.001766      0.013124
      0.54889     27.75960     14.32214        -0.013500      0.016127     -0.003829
      0.79186      2.12004     14.31796        -0.002919     -0.005082      0.008819
      3.02108      0.82803     14.31036         0.001623      0.013760      0.003044
      3.03780     17.65878     14.32542        -0.010712      0.004330     -0.003744
      0.54395     13.52646     14.32471        -0.017886     -0.016264      0.010952
      3.30711      3.76755     14.32818        -0.007389     -0.002064      0.014154
      0.81260     10.58593     14.34326         0.011700     -0.025841     -0.006146
      3.32090     12.20181     14.33951        -0.008088      0.008891      0.017065
      3.33903     29.02766     14.34107        -0.009390     -0.014139      0.017234
      0.79104     16.44855     14.35493        -0.002362      0.013511      0.005776
      3.25889     14.76713     14.36502         0.023416     -0.025084     -0.004259
      0.77927      8.01852     14.36181         0.001852     -0.001415      0.013151
      3.27126     20.43453     14.55951         0.024991      0.035840     -0.072664
      0.75869     25.01226     14.57033         0.022680     -0.033365     -0.075294
      1.59242     20.63000      8.73004         0.006002     -0.068727     -0.067682
      4.09638     24.85887      8.73610         0.000286     -0.027039     -0.047422
      4.09162     16.43017      8.74512         0.002926      0.103161     -0.015917
      1.56950      6.39974      8.75257         0.002180     -0.072291     -0.027382
      1.60312     29.08269      8.76078         0.003435     -0.033043      0.069596
      4.06549      2.20145      8.76787         0.004664      0.043316      0.042182
      1.53036      0.83207     13.24875        -0.004664     -0.043316     -0.042182
      4.03448      5.05988     13.25583        -0.003435      0.033043     -0.069596
      4.06811     27.74282     13.26404        -0.002180      0.072291      0.027382
      1.54598     17.71240     13.27149        -0.002926     -0.103161      0.015917
      1.54123      9.28370     13.28051        -0.000286      0.027039      0.047422
      4.04518     13.51257     13.28657        -0.006002      0.068727      0.067682
      4.08741     10.25079      8.74147         0.037471      0.099392     -0.097407
      1.58239     12.57777      8.74869         0.030116     -0.032818     -0.093504
      4.05522     21.56480     13.26792        -0.030116      0.032818      0.093504
      1.55020     23.89178     13.27514        -0.037471     -0.099392      0.097407
 -----------------------------------------------------------------------------------
    total drift:                               -0.001287      0.000326      0.005310
```

The slab's point 2, which is its lowest:

```
       N       E                     dE             d eps       ncg     rms          rms(c)
DAV:   1    -0.106042426430E+04   -0.10604E+04   -0.75643E+01  2368   0.291E+01    0.115E+00
DAV:   2    -0.106061994056E+04   -0.19568E+00   -0.18685E+00  2944   0.516E+00    0.585E-01
DAV:   3    -0.106062422779E+04   -0.42872E-02   -0.33951E-02  3112   0.602E-01    0.504E-01
DAV:   4    -0.106062305546E+04    0.11723E-02   -0.48092E-03  3240   0.253E-01    0.274E-01
DAV:   5    -0.106062327974E+04   -0.22428E-03   -0.34194E-03  3088   0.166E-01    0.133E-01
DAV:   6    -0.106062335710E+04   -0.77361E-04   -0.71358E-04  3048   0.155E-01    0.617E-02
DAV:   7    -0.106062334627E+04    0.10824E-04   -0.12660E-04  1920   0.599E-02
   1 F= -.10606233E+04 E0= -.10606233E+04  d E =-.392468E-50

  FREE ENERGIE OF THE ION-ELECTRON SYSTEM (eV)
  ---------------------------------------------------
  free  energy   TOTEN  =     -1060.62334627 eV

  energy  without entropy=    -1060.62334627  energy(sigma->0) =    -1060.62334627

 POSITION                                       TOTAL-FORCE (eV/Angst)
 -----------------------------------------------------------------------------------
      4.88421      9.13254      7.46253        -0.003985      0.004800      0.007256
      2.37249     13.70634      7.47046         0.000275      0.000246      0.003304
      4.85951     26.12330      7.65176        -0.004468     -0.002438      0.007692
      2.36277     19.36755      7.64665         0.000109      0.001357      0.000761
      4.85063     17.69496      7.65990        -0.010621     -0.007431      0.013144
      2.30670      5.12051      7.66946        -0.003272      0.014252      0.011172
      2.33098     21.92941      7.67173         0.004303     -0.000728      0.002505
      4.82381     23.55872      7.66950         0.003630      0.004500      0.005503
      0.08702     20.63425      7.68817        -0.002823     -0.003638     -0.005108
      2.60012     16.48959      7.69049         0.004707     -0.007006      0.004832
      2.33346     30.37194      7.68671        -0.001730     -0.006874      0.005505
      2.57159      2.19674      7.71007        -0.006044     -0.005138      0.001525
      0.07969      6.37113      7.69464        -0.000118     -0.006466      0.002165
      4.80503      0.91533      7.69702         0.000355      0.008330      0.008238
      0.09883     29.08317      7.71868        -0.001379     -0.004251     -0.003748
      2.58340     24.86200      7.70700        -0.000453     -0.000951     -0.010022
      4.83707     15.10880      7.71491         0.003302     -0.000617     -0.001667
      2.44385     10.84989      7.72381        -0.016051     -0.000329     -0.004639
      2.34094      7.70835      7.72364        -0.002717      0.000915     -0.006584
      4.94844     11.98591      7.72601        -0.015745     -0.003619     -0.007230
      2.32405     27.77706      7.70188         0.001062      0.005354      0.003657
      4.79883      3.51046      7.72113        -0.005539     -0.002390     -0.000718
      0.87508     19.29284      9.74878         0.007625      0.009887     -0.023880
      3.39067     26.19004      9.76826        -0.011266      0.005056     -0.014625
      0.71380     10.84190      9.77140         0.022576     -0.009572     -0.008530
      3.31114     15.12410      9.77191        -0.018319     -0.017511     -0.017401
      3.21877     11.98450      9.77347         0.016862      0.012495     -0.010509
      0.81231      7.71804      9.78188        -0.024199      0.001047     -0.030094
      3.12289     29.09038      9.78413        -0.048878     -0.011139     -0.017854
      0.58547     24.84191      9.78994         0.010626     -0.003760      0.007328
      0.57949     16.44822      9.79351         0.005099      0.004928     -0.002229
      0.84001     21.91306      9.79346        -0.015837      0.017024      0.005668
      3.07992     20.64626      9.79759         0.007652     -0.010028     -0.005921
      3.06403      6.34893      9.80228         0.015146      0.009940      0.007710
      0.56779      2.20450      9.80423        -0.048506      0.013485     -0.019762
      3.35199     23.57064      9.80287        -0.004051      0.006534     -0.013243
      0.86794     30.38245      9.81946        -0.008043      0.051896      0.004474
      3.33015      0.90273      9.82512        -0.008301     -0.064791      0.015867
      3.36375     17.71342      9.82859        -0.006348      0.014952     -0.008722
      0.81788      5.12723      9.82980        -0.014873     -0.014803      0.000177
      3.28952      3.47045      9.83740         0.054995      0.026432     -0.042684
      0.84975     27.81181      9.84366         0.053750     -0.033911     -0.036675
      3.25073      9.10987      9.98437         0.016842     -0.010356     -0.002766
      0.73968     13.71168      9.99514         0.016564      0.004333     -0.004428
      4.89793     20.43089     12.02147        -0.016564     -0.004333      0.004428
      2.38687     25.03270     12.03224        -0.016842      0.010356      0.002766
      4.78785      6.33075     12.17295        -0.053750      0.033911      0.036675
      2.34809     30.67211     12.17921        -0.054995     -0.026432      0.042684
      4.81973     29.01534     12.18681         0.014873      0.014803     -0.000177
      2.27386     16.42914     12.18802         0.006348     -0.014952      0.008722
      2.26570      2.13078     12.19149         0.008301      0.064791     -0.015867
      4.76967      3.76012     12.19716         0.008043     -0.051896     -0.004474
      0.01961      0.82901     12.21238         0.048506     -0.013485      0.019762
      2.57358     27.79363     12.21433        -0.015146     -0.009940     -0.007710
      2.28562     10.57193     12.21374         0.004051     -0.006534      0.013243
      2.55769     13.49631     12.21902        -0.007652      0.010028      0.005921
      0.04966     17.69435     12.22310        -0.005099     -0.004928      0.002229
      4.79760     12.22951     12.22315         0.015837     -0.017024     -0.005668
      0.04368      9.30065     12.22667        -0.010626      0.003760     -0.007328
      2.51471      5.05219     12.23249         0.048878      0.011139      0.017854
      4.82529     26.42453     12.23473         0.024199     -0.001047      0.030094
      2.41883     22.15807     12.24314        -0.016862     -0.012495      0.010509
      2.32647     19.01846     12.24470         0.018319      0.017511      0.017401
      4.92380     23.30067     12.24522        -0.022576      0.009572      0.008530
      2.24694      7.95252     12.24835         0.011266     -0.005056      0.014625
      4.76252     14.84973     12.26783        -0.007625     -0.009887      0.023880
      0.83878     30.63211     14.29549         0.005539      0.002390      0.000718
      3.31355      6.36550     14.31473        -0.001062     -0.005354     -0.003657
      0.68917     22.15666     14.29061         0.015745      0.003619      0.007230
      3.29667     26.43422     14.29298         0.002717     -0.000915      0.006584
      3.19376     23.29267     14.29280         0.016051      0.000329      0.004639
      0.80054     19.03377     14.30170        -0.003302      0.000617      0.001667
      3.05421      9.28057     14.30961         0.000453      0.000951      0.010022
      0.53032      5.05939     14.29793         0.001379      0.004251      0.003748
      0.54946     27.77144     14.32197         0.000118      0.006466     -0.002165
      0.79083      2.11819     14.31959        -0.000355     -0.008330     -0.008238
      3.02427      0.83677     14.30654         0.006044      0.005138     -0.001525
      3.03749     17.65298     14.32612        -0.004707      0.007006     -0.004832
      0.54213     13.50831     14.32844         0.002823      0.003638      0.005108
      3.30415      3.77063     14.32991         0.001730      0.006874     -0.005505
      0.81380     10.58384     14.34711        -0.003630     -0.004500     -0.005503
      3.30663     12.21316     14.34488        -0.004303      0.000728     -0.002505
      3.33091     29.02205     14.34715         0.003272     -0.014252     -0.011172
      0.78698     16.44760     14.35671         0.010621      0.007431     -0.013144
      3.27484     14.77502     14.36996        -0.000109     -0.001357     -0.000761
      0.77810      8.01926     14.36486         0.004468      0.002438     -0.007692
      3.26512     20.43622     14.54615        -0.000275     -0.000246     -0.003304
      0.75340     25.01003     14.55409         0.003985     -0.004800     -0.007256
      1.59279     20.62848      8.72784        -0.002885      0.011048     -0.000190
      4.09700     24.85890      8.73449        -0.000350      0.005617      0.004978
      4.09172     16.43345      8.74435        -0.000344     -0.001825     -0.003358
      1.56951      6.39781      8.75134        -0.000437     -0.003288      0.000592
      1.60297     29.08251      8.76188        -0.001014      0.001237      0.004703
      4.06492      2.20127      8.76855         0.000191     -0.004205      0.002187
      1.53093      0.83225     13.24806        -0.000191      0.004205     -0.002187
      4.03463      5.06005     13.25474         0.001014     -0.001237     -0.004703
      4.06810     27.74475     13.26528         0.000437      0.003288     -0.000592
      1.54589     17.70912     13.27226         0.000344      0.001825      0.003358
      1.54061      9.28366     13.28212         0.000350     -0.005617     -0.004978
      4.04482     13.51408     13.28877         0.002885     -0.011048      0.000190
      4.08414     10.25881      8.74426         0.001813     -0.030950     -0.003494
      1.57943     12.57309      8.75002         0.002200      0.028175     -0.004716
      4.05818     21.56948     13.26660        -0.002200     -0.028175      0.004716
      1.55346     23.88376     13.27236        -0.001813      0.030950      0.003494
 -----------------------------------------------------------------------------------
    total drift:                               -0.005084     -0.022833      0.008556
```

The whole job in r²SCAN+rVV10, with the crystal's run, took 83 minutes on a machine with 16 CPU cores. For each point the relaxation's driver returned the following. Its force is the largest on a free atom, after the crystal's are taken off.

| Point | Energy (eV) | Work added back (eV) | Largest force (eV/Å) | Surface energy (J/m²) | Expected further fall (J/m²) | Electronic cycles |
| --- | --- | --- | --- | --- | --- | --- |
| 1 | −1060.6184 | 0.0019 | 0.164 | 0.1095 | 0.0004 | 18 |
| 2 | −1060.6233 | 0.0006 | 0.027 | 0.1091 | 0.0000 | 7 |

At the lowest point, γ = (E_slab + W − N e_crystal)/2A = (−1060.6233 + (0.0006) − 104 × (−10.21871))/(2 × 155.81) = 0.00681 eV/Å², or 0.109 J/m². PET-MAD gave 0.105. The largest force on a held atom is 0.07 eV/Å. The relaxation ends here, since the forces on free atoms are under 0.04 eV/Å.

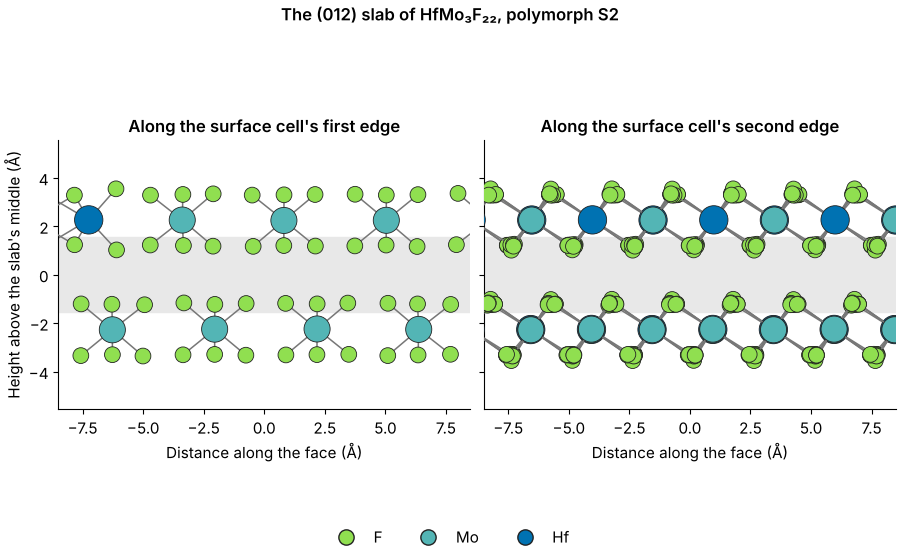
The (012) slab at its lowest point in DFT, seen edge on from two directions, with vacuum above and below. The grey band spans the atoms that were held where the crystal has them.

To test the thickness, the same cut is relaxed in PET-MAD with more repeats and a deeper skin of free atoms, in the cut's own symmetry. It returned:

| Atoms | Thickness (Å) | Energy (eV) | Crystal's energy per atom (eV) | γ (J/m²) |
| --- | --- | --- | --- | --- |
| 104 | 7.02 | −669.7365 | −6.459411 | 0.1050 |
| 156 | 11.54 | −1005.6434 | −6.459411 | 0.1041 |

Once relaxed it has F outermost. The atom that moved most is F 2, by 0.06 Å. The atoms are numbered in the order of VASP's output. In the table x and y lie in the face and z is the height above the slab's middle, all in Å. The move is from the atom's place in the crystal, and a positive outward move is away from the middle. Neighbours are counted out to the bonds' cutoffs.

| Atom | x | y | z | Move | Outward | Neighbours in the crystal, as cut and relaxed |
| --- | --- | --- | --- | --- | --- | --- |
| F 1 | 4.884 | 9.133 | −3.545 | 0.053 | +0.037 | 1, 1, 1 |
| F 2 | 2.372 | 13.706 | −3.537 | 0.058 | +0.042 | 1, 1, 1 |
| F 3 | 4.860 | 26.123 | −3.356 | 0.010 | +0.001 | 1, 1, 1 |
| F 4 | 2.363 | 19.368 | −3.361 | 0.016 | +0.011 | 1, 1, 1 |
| F 5 | 4.851 | 17.695 | −3.348 | 0.013 | +0.006 | 1, 1, 1 |
| F 6 | 2.307 | 5.121 | −3.338 | 0.012 | −0.004 | 1, 1, 1 |
| F 7 | 2.331 | 21.929 | −3.336 | 0.002 | +0.001 | 1, 1, 1 |
| F 8 | 4.824 | 23.559 | −3.338 | 0.014 | +0.008 | 1, 1, 1 |
| F 9 | 0.087 | 20.634 | −3.320 | 0.005 | +0.001 | 1, 1, 1 |
| F 10 | 2.600 | 16.490 | −3.317 | 0.010 | +0.002 | 1, 1, 1 |
| F 11 | 2.333 | 30.372 | −3.321 | 0.019 | +0.007 | 1, 1, 1 |
| F 12 | 2.572 | 2.197 | −3.298 | 0.019 | −0.011 | 1, 1, 1 |
| F 13 | 0.080 | 6.371 | −3.313 | 0.016 | +0.007 | 1, 1, 1 |
| F 14 | 4.805 | 0.915 | −3.311 | 0.017 | +0.006 | 1, 1, 1 |
| F 15 | 0.099 | 29.083 | −3.289 | 0.022 | −0.012 | 1, 1, 1 |
| F 16 | 2.583 | 24.862 | −3.301 | 0.014 | +0.006 | 1, 1, 1 |
| F 17 | 4.837 | 15.109 | −3.293 | 0.013 | −0.002 | 1, 1, 1 |
| F 18 | 2.444 | 10.850 | −3.284 | 0.006 | −0.002 | 2, 2, 2 |
| F 19 | 2.341 | 7.708 | −3.284 | 0.009 | 0.000 | 1, 1, 1 |
| F 20 | 4.948 | 11.986 | −3.282 | 0.004 | −0.002 | 2, 2, 2 |
| F 21 | 2.324 | 27.777 | −3.306 | 0.040 | +0.026 | 1, 1, 1 |
| F 22 | 4.799 | 3.510 | −3.287 | 0.039 | +0.023 | 1, 1, 1 |
| F 23 | 0.875 | 19.293 | −1.259 | held |  | 1, 1, 1 |
| F 24 | 3.391 | 26.190 | −1.240 | held |  | 1, 1, 1 |
| F 25 | 0.714 | 10.842 | −1.236 | held |  | 2, 2, 2 |
| F 26 | 3.311 | 15.124 | −1.236 | held |  | 1, 1, 1 |
| F 27 | 3.219 | 11.985 | −1.234 | held |  | 2, 2, 2 |
| F 28 | 0.812 | 7.718 | −1.226 | held |  | 1, 1, 1 |
| F 29 | 3.123 | 29.090 | −1.224 | held |  | 1, 1, 1 |
| F 30 | 0.585 | 24.842 | −1.218 | held |  | 1, 1, 1 |
| F 31 | 0.579 | 16.448 | −1.214 | held |  | 1, 1, 1 |
| F 32 | 0.840 | 21.913 | −1.214 | held |  | 1, 1, 1 |
| F 33 | 3.080 | 20.646 | −1.210 | held |  | 1, 1, 1 |
| F 34 | 3.064 | 6.349 | −1.206 | held |  | 1, 1, 1 |
| F 35 | 0.568 | 2.204 | −1.204 | held |  | 1, 1, 1 |
| F 36 | 3.352 | 23.571 | −1.205 | held |  | 1, 1, 1 |
| F 37 | 0.868 | 30.382 | −1.188 | held |  | 1, 1, 1 |
| F 38 | 3.330 | 0.903 | −1.183 | held |  | 1, 1, 1 |
| F 39 | 3.364 | 17.713 | −1.179 | held |  | 1, 1, 1 |
| F 40 | 0.818 | 5.127 | −1.178 | held |  | 1, 1, 1 |
| F 41 | 3.290 | 3.470 | −1.170 | held |  | 1, 1, 1 |
| F 42 | 0.850 | 27.812 | −1.164 | held |  | 1, 1, 1 |
| F 43 | 3.251 | 9.110 | −1.023 | held |  | 1, 1, 1 |
| F 44 | 0.740 | 13.712 | −1.013 | held |  | 1, 1, 1 |
| F 45 | 4.898 | 20.431 | 1.014 | held |  | 1, 1, 1 |
| F 46 | 2.387 | 25.033 | 1.024 | held |  | 1, 1, 1 |
| F 47 | 4.788 | 6.331 | 1.165 | held |  | 1, 1, 1 |
| F 48 | 2.348 | 30.672 | 1.171 | held |  | 1, 1, 1 |
| F 49 | 4.820 | 29.015 | 1.179 | held |  | 1, 1, 1 |
| F 50 | 2.274 | 16.429 | 1.180 | held |  | 1, 1, 1 |
| F 51 | 2.266 | 2.131 | 1.184 | held |  | 1, 1, 1 |
| F 52 | 4.770 | 3.760 | 1.189 | held |  | 1, 1, 1 |
| F 53 | 0.020 | 0.829 | 1.205 | held |  | 1, 1, 1 |
| F 54 | 2.574 | 27.794 | 1.207 | held |  | 1, 1, 1 |
| F 55 | 2.286 | 10.572 | 1.206 | held |  | 1, 1, 1 |
| F 56 | 2.558 | 13.496 | 1.211 | held |  | 1, 1, 1 |
| F 57 | 0.050 | 17.694 | 1.215 | held |  | 1, 1, 1 |
| F 58 | 4.798 | 12.230 | 1.215 | held |  | 1, 1, 1 |
| F 59 | 0.044 | 9.301 | 1.219 | held |  | 1, 1, 1 |
| F 60 | 2.515 | 5.052 | 1.225 | held |  | 1, 1, 1 |
| F 61 | 4.825 | 26.425 | 1.227 | held |  | 1, 1, 1 |
| F 62 | 2.419 | 22.158 | 1.235 | held |  | 2, 2, 2 |
| F 63 | 2.326 | 19.018 | 1.237 | held |  | 1, 1, 1 |
| F 64 | 4.924 | 23.301 | 1.237 | held |  | 2, 2, 2 |
| F 65 | 2.247 | 7.953 | 1.241 | held |  | 1, 1, 1 |
| F 66 | 4.763 | 14.850 | 1.260 | held |  | 1, 1, 1 |
| F 67 | 0.839 | 30.632 | 3.288 | 0.042 | +0.029 | 1, 1, 1 |
| F 68 | 3.314 | 6.365 | 3.307 | 0.039 | +0.025 | 1, 1, 1 |
| F 69 | 0.689 | 22.157 | 3.283 | 0.005 | −0.001 | 2, 2, 2 |
| F 70 | 3.297 | 26.434 | 3.285 | 0.008 | +0.001 | 1, 1, 1 |
| F 71 | 3.194 | 23.293 | 3.285 | 0.003 | −0.001 | 2, 2, 2 |
| F 72 | 0.801 | 19.034 | 3.294 | 0.011 | 0.000 | 1, 1, 1 |
| F 73 | 3.054 | 9.281 | 3.302 | 0.013 | +0.003 | 1, 1, 1 |
| F 74 | 0.530 | 5.059 | 3.290 | 0.022 | −0.014 | 1, 1, 1 |
| F 75 | 0.549 | 27.771 | 3.314 | 0.016 | +0.008 | 1, 1, 1 |
| F 76 | 0.791 | 2.118 | 3.312 | 0.016 | +0.004 | 1, 1, 1 |
| F 77 | 3.024 | 0.837 | 3.299 | 0.019 | −0.013 | 1, 1, 1 |
| F 78 | 3.037 | 17.653 | 3.318 | 0.008 | +0.004 | 1, 1, 1 |
| F 79 | 0.542 | 13.508 | 3.321 | 0.013 | +0.006 | 1, 1, 1 |
| F 80 | 3.304 | 3.771 | 3.322 | 0.017 | +0.005 | 1, 1, 1 |
| F 81 | 0.814 | 10.584 | 3.339 | 0.011 | +0.006 | 1, 1, 1 |
| F 82 | 3.307 | 12.213 | 3.337 | 0.005 | −0.003 | 1, 1, 1 |
| F 83 | 3.331 | 29.022 | 3.339 | 0.010 | −0.001 | 1, 1, 1 |
| F 84 | 0.787 | 16.448 | 3.349 | 0.014 | +0.006 | 1, 1, 1 |
| F 85 | 3.275 | 14.775 | 3.362 | 0.016 | +0.012 | 1, 1, 1 |
| F 86 | 0.778 | 8.019 | 3.357 | 0.008 | −0.001 | 1, 1, 1 |
| F 87 | 3.265 | 20.436 | 3.538 | 0.057 | +0.040 | 1, 1, 1 |
| F 88 | 0.753 | 25.010 | 3.546 | 0.055 | +0.039 | 1, 1, 1 |
| Mo 89 | 1.593 | 20.628 | −2.280 | 0.001 | −0.001 | 6, 6, 6 |
| Mo 90 | 4.097 | 24.859 | −2.273 | 0.001 | +0.001 | 6, 6, 6 |
| Mo 91 | 4.092 | 16.433 | −2.263 | 0.002 | −0.001 | 6, 6, 6 |
| Mo 92 | 1.570 | 6.398 | −2.256 | 0.001 | −0.001 | 6, 6, 6 |
| Mo 93 | 1.603 | 29.083 | −2.246 | 0.002 | 0.000 | 6, 6, 6 |
| Mo 94 | 4.065 | 2.201 | −2.239 | 0.004 | −0.001 | 6, 6, 6 |
| Mo 95 | 1.531 | 0.832 | 2.240 | 0.003 | 0.000 | 6, 6, 6 |
| Mo 96 | 4.035 | 5.060 | 2.247 | 0.004 | −0.001 | 6, 6, 6 |
| Mo 97 | 4.068 | 27.745 | 2.257 | 0.002 | +0.001 | 6, 6, 6 |
| Mo 98 | 1.546 | 17.709 | 2.264 | 0.001 | +0.001 | 6, 6, 6 |
| Mo 99 | 1.541 | 9.284 | 2.274 | 0.001 | −0.001 | 6, 6, 6 |
| Mo 100 | 4.045 | 13.514 | 2.281 | 0.001 | 0.000 | 6, 6, 6 |
| Hf 101 | 4.084 | 10.259 | −2.264 | 0.002 | 0.000 | 6, 6, 6 |
| Hf 102 | 1.579 | 12.573 | −2.258 | 0.004 | +0.001 | 6, 6, 6 |
| Hf 103 | 4.058 | 21.569 | 2.259 | 0.001 | +0.001 | 6, 6, 6 |
| Hf 104 | 1.553 | 23.884 | 2.265 | 0.003 | +0.001 | 6, 6, 6 |

These are the cut slab's bonds that have an atom within 2 Å of the outermost ones, with the same pairs of atoms after relaxing.

| Bond | Count | Mean and range as cut (Å) | Relaxed (Å) |
| --- | --- | --- | --- |
| Hf–F | 24 | 2.030 (1.88 to 2.19) | 2.030 (1.88 to 2.19) |
| Mo–F | 72 | 1.831 (1.83 to 1.84) | 1.831 (1.83 to 1.84) |

The surface stress f is the face's pull on the crystal along it. VASP printed these stresses for the slab's lowest point and then for the crystal, where a negative one is tension. x and y are those of the coordinates above, in which the surface cell's edges are (5.008, 0.000) and (0.042, 31.109) Å.

```
  Direction    XX          YY          ZZ          XY          YZ          ZX
  in kB      -1.86939    -1.28664    -1.74271    -0.01563     0.01531     0.09457

  Direction    XX          YY          ZZ          XY          YZ          ZX
  in kB      -4.61656    -4.60419    -4.53686    -0.00081     0.06522     0.31467
```

With the slab's cell of 3430.2 Å³, and the 1408.8 Å³ that its atoms fill in the crystal, f = −0.01 (σ_slab V_slab − σ_crystal V_crystal)/2A in N/m. So f_xx = −0.01 × (−1.869 × 3430.2 − (−4.617) × 1408.8)/(2 × 155.81) = 0.00 N/m, and likewise f_yy = −0.07 and f_xy = 0.00. Its principal values are −0.07 and 0.00 N/m. A positive value means that the face would shrink, and each is the mean of the slab's two sides.

At point 1, one step from the lowest, the slab's stress was:

```
  Direction    XX          YY          ZZ          XY          YZ          ZX
  in kB      -2.04326    -1.53136    -1.58264     0.01478    -0.02654     0.09281
```

That step changes a principal value by at most 0.03 N/m.

The error bar of this face's principal stresses, in N/m, is 0.027 for the last step and 0.001 for the mesh, as tested on (0 1 −1), which combine as √(0.027² + 0.001²) = 0.027. It leaves out the thickness and the held atoms.

By Tersoff and Hamann's rule, an STM's current follows the density of the states between the Fermi level and the bias, at the tip. The tip is set to follow the density that those states have on average 2.5 Å above the outermost atom, or 8 times their largest near 5 Å if that is more. From VASP's partial densities the program returned:

| States | Window on the slab's zero (eV) | Levels in it | Density followed (e/Å³) | Lowest and highest tip (Å) | Corrugation (Å) |
| --- | --- | --- | --- | --- | --- |
| filled | −7.77 to −7.26 | 42 | 3.65e−05 | 0.14 and 2.67 | at least 2.53 |
| empty | −3.12 to −2.61 | 72 | 3.31e−05 | 0.35 and 2.36 | at least 2.01 |

The tip is kept between −2.0 and 5 Å. An image that rests on few levels depends on the k-mesh. Narrow numerical spikes, at 6 grid points, were replaced by the median around them. A crystal with a gap would have to be doped, or be a thin film on a conductor, to be imaged.

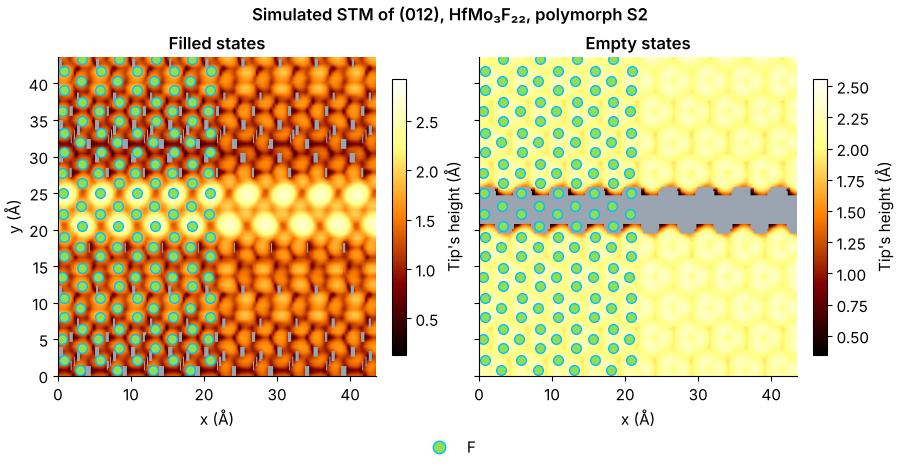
The (012) slab's upper side in a simulated constant-current STM, from its filled and empty states within 0.5 eV of the gap. Heights are from the outermost atom, and the atoms within 1.2 Å of that are marked in the left half. In the grey areas the tip came within 1.5 Å of an atom, or within 0.15 Å of its lowest allowed height, before it reached that current, and gaps of under about 1 Å between such areas are grey too.

#### The (010) face

The slab has 52 atoms in 1 repeat of the crystal, and as cut is 12.6 Å thick between its outermost atoms, with 15.0 Å of vacuum. Its surface cell is 5.008 by 12.401 Å at 89.6°, with an area of 62.11 Å², and its k-mesh is 3×1×1. The cut breaks no bond of the crystal's first shells. For speed the projectors are applied in real space, here and in the crystal's run. Its two sides are alike as cut, and stay nearly so. A dipole correction is applied. The 22 atoms nearest the middle are held.

The crystal itself is calculated first, in a cell with the same surface vectors and a 3×1×2 mesh, so that errors of the mesh cancel. VASP printed:

```
  FREE ENERGIE OF THE ION-ELECTRON SYSTEM (eV)
  ---------------------------------------------------
  free  energy   TOTEN  =      -531.37001829 eV

  energy  without entropy=     -531.37001829  energy(sigma->0) =     -531.37001829

 POSITION                                       TOTAL-FORCE (eV/Angst)
 -----------------------------------------------------------------------------------
      2.37272     10.67510     10.71852        -0.001738     -0.002365      0.011123
      0.63384     14.21654     11.01908         0.001598      0.001791      0.003434
      0.07206      1.76017      1.28485         0.000610     -0.007818      0.000647
      2.33309     11.91965      5.54145         0.004821     -0.001658      0.010548
      4.87457     10.86478      4.30797        -0.004271     -0.007833      0.006968
      3.36322      7.96399     11.00061         0.001064      0.002168     -0.017359
      4.91950      3.77947      3.14120        -0.005698      0.001536      0.003792
      3.15135     12.60589      2.69594         0.001281      0.008590      0.001332
      0.89141     12.19589      8.89324        -0.002898      0.004379     -0.010759
      3.25124      1.96087      4.83486         0.006114     -0.001201      0.000277
      2.41009      6.91998      6.50488        -0.004859      0.000431     -0.000411
      0.71329      3.30198      5.95110         0.009388     -0.001203      0.005154
      0.73854      5.10315      8.19678         0.009328     -0.003137     -0.004464
      2.64427     15.73356      9.56244        -0.004504      0.000295     -0.003019
      4.84914      7.72656      7.65812         0.001657     -0.004395     -0.001138
      0.60768      8.42581      4.83350         0.004971     -0.001263      0.005475
      0.86310      6.41762      2.69856        -0.003673      0.004018     -0.009677
      3.37513      7.54563      3.91444         0.000977      0.005974     -0.004282
      3.31165      6.23276      9.07413        -0.001387     -0.000785     -0.001569
      0.57917      7.12339     10.05516         0.002615      0.005386     -0.001495
      4.85760      9.08820      2.45031        -0.000644     -0.004687      0.009310
      2.60144      9.94608      3.41606         0.004897      0.001609     -0.001509
      2.59644      8.67780      8.64147         0.003520     -0.008470     -0.000319
      4.84253      9.53409      9.51463        -0.008739     -0.014808      0.001893
      3.41236      9.36384      5.80052        -0.002486      0.001634     -0.008136
      3.21807      4.08251      6.78585         0.008503     -0.003353      0.002302
      2.29603      0.92024      0.33723        -0.003010     -0.003080      0.015360
      0.90514     11.74989      1.82516         0.004166      0.013164     -0.002064
      0.13035     12.85842      6.51075        -0.000605      0.000128     -0.005758
      2.37322     13.73709      7.42791        -0.002625     -0.005346      0.001168
      2.34969      2.65036      2.26435        -0.004982      0.002219     -0.001170
      0.90062     13.55830      3.68125        -0.007122      0.003040     -0.001738
      0.87201     10.41873      7.03527         0.001919      0.008616     -0.007149
      3.14515     11.33684      7.92640        -0.001342     -0.001354      0.000384
      0.89542      4.66036      0.75529         0.008204      0.004420      0.001769
      3.10203      5.54719      1.77711         0.007297      0.000798      0.003075
      4.88516     14.86409      8.64216         0.001475     -0.001702      0.010769
      3.39599     13.30658     10.08672         0.002889      0.009051     -0.006417
      0.10837      7.07485      0.32254         0.001494     -0.004668     -0.004824
      2.35425      7.97707      1.25997        -0.003528     -0.006079      0.000747
      4.76016      4.22743     10.58112        -0.000213     -0.004833     -0.000294
      3.37860     10.61219      0.62336        -0.007030      0.001409     -0.012634
      4.94599      5.57989      5.38679        -0.009373      0.002206     -0.001945
      2.44084      4.79955      4.55243        -0.008256      0.003826     -0.001425
      4.11913      9.20701      4.12282         0.000154      0.007761     -0.000191
      4.09155      7.87747      9.32480        -0.000271      0.014565      0.018194
      1.62771     12.07640      7.21970        -0.000752     -0.007640      0.002968
      1.56890      1.00601      2.01355        -0.000074     -0.012679     -0.012031
      1.61605      6.31706      1.03174         0.000137      0.006222     -0.000593
      4.13216     14.96826     10.30870         0.000286     -0.003929      0.007678
      1.57714      5.22977      6.51401         0.000346      0.017272      0.017743
      4.08174      3.65224      4.82431         0.000368     -0.018221     -0.019739
 -----------------------------------------------------------------------------------
    total drift:                                0.008405      0.001687     -0.000676
```

Its 52 atoms have −531.3700 eV, or −10.21865 eV each, and its largest force is 0.027 eV/Å. Those leftover forces are taken off the slab's, and the work that they do is added back to its energy, so that only the face moves the atoms.

The slab's point 1:

```
       N       E                     dE             d eps       ncg     rms          rms(c)
DAV:   1    -0.530305400294E+03   -0.53031E+03   -0.47048E-05   848   0.451E-02    0.250E-02
DAV:   2    -0.530305415758E+03   -0.15464E-04   -0.15723E-05   688   0.329E-02    0.200E-02
DAV:   3    -0.530305422817E+03   -0.70583E-05   -0.86437E-06   648   0.197E-02    0.122E-02
DAV:   4    -0.530305441371E+03   -0.18554E-04   -0.14159E-05   680   0.195E-02    0.549E-03
DAV:   5    -0.530305447376E+03   -0.60044E-05   -0.90596E-06   696   0.198E-02
   1 F= -.53030545E+03 E0= -.53030545E+03  d E =-.184002E-20

  FREE ENERGIE OF THE ION-ELECTRON SYSTEM (eV)
  ---------------------------------------------------
  free  energy   TOTEN  =      -530.30544738 eV

  energy  without entropy=     -530.30544738  energy(sigma->0) =     -530.30544738

 dipolmoment           0.000000      0.000000     -0.002112 electrons x Angstroem

 POSITION                                       TOTAL-FORCE (eV/Angst)
 -----------------------------------------------------------------------------------
      2.36657     10.57539      7.47379        -0.045877      0.059335      0.032609
      0.11365     11.57940      8.36869         0.027993     -0.016132     -0.005981
      2.27570      5.42256      8.45674        -0.030378     -0.012664      0.073413
      0.74146      9.12215      8.81355         0.056315      0.026036      0.007770
      2.37154     12.35525      9.33724        -0.016071      0.018615      0.004276
      0.05919      6.26654      9.40376         0.044617     -0.057118      0.004127
      2.99563      9.90464      9.88689         0.016911     -0.017782      0.016298
      0.75961      3.83750      9.88990         0.034861      0.029390      0.017189
      2.34314      7.10297     10.41210        -0.020567      0.017310     -0.005216
      4.74611      1.13997     10.57252        -0.027570      0.014184      0.037388
      3.02241      4.63530     10.79111         0.008788     -0.015130      0.013450
      0.77929     10.86928     10.76038         0.005794     -0.005175      0.040509
      4.90872      8.22799     11.27107        -0.002420      0.009116      0.005982
      2.49155      1.99000     11.53916        -0.029306      0.010999     -0.023444
      0.79074      5.60221     11.80435        -0.014645      0.004842     -0.052636
      3.35242     11.99011     12.03754        -0.002359      0.024642     -0.014298
      4.76469      2.90869     12.43108         0.003830      0.010374      0.018187
      2.41813      9.24403     12.67553        -0.007241      0.009621      0.008940
      0.49780      0.46973     12.95660        -0.005360     -0.002630     -0.008409
      3.22853      6.40534     12.95796         0.017097     -0.016953     -0.001490
      4.92328     10.02437     13.50989         0.000614      0.004172     -0.005268
      2.22321      3.96356     13.66456         0.013532     -0.012812      0.009590
      3.30248      1.40776     13.92362        -0.011477      0.014561     -0.012868
      0.69058      7.74646     14.07421         0.000349     -0.002746      0.006605
      2.38738     11.36446     14.62798        -0.015008      0.010115      0.003796
      5.02893      4.90234     14.63386         0.003176      0.002143      0.002630
      3.19536      8.52699     14.90895         0.008496     -0.011796      0.000171
      0.76213      2.46264     15.15837        -0.001870     -0.006296     -0.017835
      2.26334      5.78101     15.55101         0.004195     -0.017305      0.014394
      4.82643     12.17104     15.78122         0.010076     -0.001086      0.057315
      3.03527      3.38076     16.04951         0.030812     -0.009733      0.022848
      0.70331      9.54930     16.31227        -0.005289     -0.012990      0.013897
      2.50905      0.74474     16.78099        -0.007293      0.016870     -0.010753
      4.81809      6.90881     16.80943        -0.009106      0.001801     -0.022055
      0.78129      4.23371     17.01530         0.022595     -0.012869     -0.010058
      3.27150     10.68407     17.19250         0.016290     -0.015349      0.004824
      4.78007      1.54791     17.67800        -0.033263     -0.009606     -0.011593
      2.59832      7.85058     17.70050        -0.021914      0.027897     -0.023503
      0.54353     11.52057     18.18897        -0.009496      0.033868      0.008921
      3.25939      5.40724     18.25111         0.003992     -0.023676      0.000433
      4.85311      8.66070     18.74978        -0.053087      0.004282     -0.015837
      3.34168     12.39977     19.12598         0.017532     -0.006211     -0.039190
      0.50612      6.21892     19.19762        -0.006596     -0.009717      0.022236
      3.26019      7.19421     20.11091         0.026280     -0.057144     -0.009717
      1.55764     10.72983      9.10866        -0.025507     -0.028050     -0.091877
      1.53781      5.47335     10.13044        -0.032726     -0.008884     -0.127959
      4.00925      1.25092     12.24592         0.049495     -0.057678     -0.029908
      1.51783      4.12031     15.34280        -0.048479      0.053597      0.010682
      4.07969     12.31541     17.45449         0.010155      0.007956      0.063465
      4.05214      7.04422     18.46827         0.047427      0.024437      0.043298
      4.05903      8.09671     12.94742        -0.015497      0.002836      0.001161
      1.55443      9.67425     14.63711         0.017183      0.008535     -0.026508
 -----------------------------------------------------------------------------------
    total drift:                                0.004361      0.000986     -0.010613
```

The slab's point 2, which is its lowest:

```
       N       E                     dE             d eps       ncg     rms          rms(c)
DAV:   1    -0.519681752467E+03   -0.51968E+03   -0.23325E+03  1408   0.220E+02    0.746E+00
DAV:   2    -0.529866801584E+03   -0.10185E+02   -0.10787E+02  1420   0.483E+01    0.266E+00
DAV:   3    -0.530357152767E+03   -0.49035E+00   -0.44603E+00  1632   0.842E+00    0.274E+00
DAV:   4    -0.530327688843E+03    0.29464E-01   -0.17677E-01  1620   0.160E+00    0.211E+00
DAV:   5    -0.530302405096E+03    0.25284E-01   -0.99072E-02  1564   0.197E+00    0.104E+00
DAV:   6    -0.530318286747E+03   -0.15882E-01   -0.91202E-02  1672   0.145E+00    0.515E-01
DAV:   7    -0.530318508721E+03   -0.22197E-03   -0.14015E-02  1656   0.736E-01    0.366E-01
DAV:   8    -0.530318188367E+03    0.32035E-03   -0.18671E-03  1680   0.209E-01    0.255E-01
DAV:   9    -0.530317962646E+03    0.22572E-03   -0.20856E-03  1664   0.333E-01    0.938E-02
DAV:  10    -0.530318070152E+03   -0.10751E-03   -0.58282E-04  1568   0.101E-01    0.444E-02
DAV:  11    -0.530318129224E+03   -0.59072E-04   -0.63964E-05  1168   0.533E-02    0.260E-02
DAV:  12    -0.530318163326E+03   -0.34103E-04   -0.21325E-05   728   0.378E-02    0.129E-02
DAV:  13    -0.530318255878E+03   -0.92552E-04   -0.53757E-05  1012   0.261E-02    0.944E-03
DAV:  14    -0.530318270484E+03   -0.14606E-04   -0.69710E-06   720   0.236E-02
   1 F= -.53031827E+03 E0= -.53031827E+03  d E =-.585604E-20

  FREE ENERGIE OF THE ION-ELECTRON SYSTEM (eV)
  ---------------------------------------------------
  free  energy   TOTEN  =      -530.31827048 eV

  energy  without entropy=     -530.31827048  energy(sigma->0) =     -530.31827048

 dipolmoment           0.000000      0.000000      0.001158 electrons x Angstroem

 POSITION                                       TOTAL-FORCE (eV/Angst)
 -----------------------------------------------------------------------------------
      2.32261     10.77539      7.45317         0.013609     -0.032196      0.009908
      5.06481     11.57237      8.43201        -0.021970     -0.003602     -0.004605
      2.30200      5.33202      8.47450        -0.016482      0.022637      0.012150
      0.82828      9.13640      8.77175        -0.003984      0.007378      0.005789
      2.22499      0.01994      9.40181         0.004266     -0.006331      0.006356
      0.07477      6.20195      9.37410        -0.005739     -0.007744      0.000259
      3.03393      9.95929      9.82740         0.011898      0.008129      0.001516
      0.78672      3.79350      9.94293        -0.014684      0.001782     -0.011455
      2.32969      7.08864     10.38015        -0.002526     -0.008914      0.002033
      4.73903      1.14336     10.57109         0.002441     -0.007264      0.002918
      3.03909      4.63468     10.82881         0.003383      0.010276      0.007727
      0.80744     10.84085     10.78513        -0.005773      0.002313     -0.016292
      4.89116      8.22167     11.26042        -0.011841      0.003832      0.010340
      2.49155      1.99000     11.53916        -0.030105      0.013627      0.001201
      0.79074      5.60221     11.80435        -0.002216      0.008002     -0.076514
      3.35242     11.99011     12.03754         0.004397      0.010064     -0.005074
      4.76469      2.90869     12.43108         0.002961     -0.001667      0.032206
      2.41813      9.24403     12.67553        -0.003228      0.004392     -0.001605
      0.49780      0.46973     12.95660        -0.000161     -0.007537     -0.019372
      3.22853      6.40534     12.95796         0.011223      0.010239      0.001542
      4.92328     10.02437     13.50989        -0.002404     -0.004529     -0.003223
      2.22321      3.96356     13.66456         0.020932     -0.014674      0.012835
      3.30248      1.40776     13.92362        -0.018182      0.013578     -0.011521
      0.69058      7.74646     14.07421         0.003094      0.005314     -0.001058
      2.38738     11.36446     14.62798        -0.012579     -0.011742      0.000025
      5.02893      4.90234     14.63386        -0.000654      0.003072      0.020576
      3.19536      8.52699     14.90895         0.002613     -0.007098      0.003813
      0.76213      2.46264     15.15837        -0.003648      0.005535     -0.032864
      2.26334      5.78101     15.55101        -0.002320     -0.007922      0.002573
      4.82643     12.17104     15.78122        -0.001224     -0.003563      0.071944
      3.03527      3.38076     16.04951         0.036095     -0.014347     -0.006749
      0.71616      9.55077     16.32087         0.016633     -0.004506     -0.007288
      2.48914      0.74077     16.75174         0.000347     -0.010559     -0.005048
      4.80382      6.91708     16.79026         0.005148      0.000300      0.023656
      0.79197      4.22836     17.01955        -0.007328      0.007724     -0.010069
      3.28294     10.69094     17.21127        -0.005471      0.002381     -0.006916
      4.74242      1.58526     17.63763         0.008412     -0.015105      0.006799
      2.56876      7.79211     17.74237        -0.005594     -0.005515      0.003382
      0.53177     11.57643     18.21056         0.007237      0.008282     -0.002070
      3.30711      5.34665     18.20107        -0.000029      0.011418     -0.011402
      4.76996      8.65048     18.77140         0.014648     -0.012102      0.013250
      3.22991      0.05419     19.11126         0.022672     -0.026630     -0.031170
      0.55364      6.22075     19.15280         0.020373      0.006002     -0.001522
      3.30267      7.02452     20.12784        -0.024479      0.024794     -0.012198
      1.55675     10.77576      9.11382         0.003833      0.026667      0.002499
      1.55007      5.44047     10.13696         0.014395     -0.006258      0.002073
      4.00925      1.25092     12.24592         0.019667     -0.027486      0.010595
      1.51783      4.12031     15.34280        -0.024598      0.027526     -0.002175
      4.06527     12.33835     17.44700        -0.006713      0.022098      0.024457
      4.05629      6.99889     18.46183        -0.016409     -0.020689     -0.003538
      4.05903      8.09671     12.94742         0.007993     -0.019839     -0.037476
      1.55443      9.67425     14.63711        -0.007928      0.020459      0.028778
 -----------------------------------------------------------------------------------
    total drift:                                0.011116      0.008094      0.009751
```

The whole job in r²SCAN+rVV10, with the crystal's run, took 22 minutes on a machine with 16 CPU cores. For each point the relaxation's driver returned the following. Its force is the largest on a free atom, after the crystal's are taken off.

| Point | Energy (eV) | Work added back (eV) | Largest force (eV/Å) | Surface energy (J/m²) | Expected further fall (J/m²) | Electronic cycles |
| --- | --- | --- | --- | --- | --- | --- |
| 1 | −530.3054 | −0.0016 | 0.121 | 0.1371 | 0.0025 | 5 |
| 2 | −530.3183 | −0.0017 | 0.039 | 0.1354 | 0.0004 | 14 |

At the lowest point, γ = (E_slab + W − N e_crystal)/2A = (−530.3183 + (−0.0017) − 52 × (−10.21865))/(2 × 62.11) = 0.00845 eV/Å², or 0.135 J/m². PET-MAD gave 0.139. The largest force on a held atom is 0.08 eV/Å. The relaxation ends here, since the forces on free atoms are under 0.04 eV/Å.

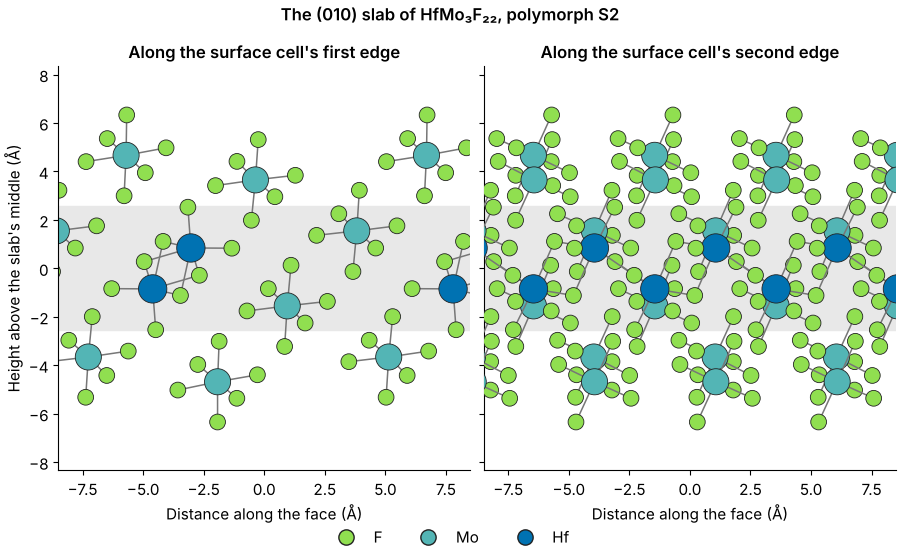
The (010) slab at its lowest point in DFT, seen edge on from two directions, with vacuum above and below. The grey band spans the atoms that were held where the crystal has them.

To test the thickness, the same cut is relaxed in PET-MAD with more repeats and a deeper skin of free atoms, in the cut's own symmetry. It returned:

| Atoms | Thickness (Å) | Energy (eV) | Crystal's energy per atom (eV) | γ (J/m²) |
| --- | --- | --- | --- | --- |
| 52 | 12.59 | −334.7708 | −6.458598 | 0.1388 |
| 104 | 23.93 | −670.6270 | −6.458598 | 0.1377 |
| 156 | 35.27 | −1006.4833 | −6.458598 | 0.1365 |

Once relaxed it has F outermost. The atom that moved most is F 1, by 0.12 Å. The atoms are numbered in the order of VASP's output. In the table x and y lie in the face and z is the height above the slab's middle, all in Å. The move is from the atom's place in the crystal, and a positive outward move is away from the middle. Neighbours are counted out to the bonds' cutoffs.

| Atom | x | y | z | Move | Outward | Neighbours in the crystal, as cut and relaxed |
| --- | --- | --- | --- | --- | --- | --- |
| F 1 | 2.323 | 10.775 | −6.341 | 0.121 | +0.047 | 1, 1, 1 |
| F 2 | 0.056 | 11.572 | −5.362 | 0.062 | +0.014 | 1, 1, 1 |
| F 3 | 2.302 | 5.332 | −5.320 | 0.046 | −0.014 | 1, 1, 1 |
| F 4 | 0.828 | 9.136 | −5.022 | 0.120 | +0.107 | 1, 1, 1 |
| F 5 | 2.225 | 0.020 | −4.392 | 0.027 | −0.019 | 1, 1, 1 |
| F 6 | 0.075 | 6.202 | −4.420 | 0.042 | +0.034 | 1, 1, 1 |
| F 7 | 3.034 | 9.959 | −3.967 | 0.092 | +0.073 | 1, 1, 1 |
| F 8 | 0.787 | 3.793 | −3.851 | 0.010 | +0.005 | 1, 1, 1 |
| F 9 | 2.330 | 7.089 | −3.414 | 0.010 | +0.007 | 1, 1, 1 |
| F 10 | 4.739 | 1.143 | −3.223 | 0.014 | +0.002 | 1, 1, 1 |
| F 11 | 3.039 | 4.635 | −2.965 | 0.018 | −0.010 | 1, 1, 1 |
| F 12 | 0.807 | 10.841 | −3.009 | 0.054 | +0.037 | 1, 1, 1 |
| F 13 | 4.891 | 8.222 | −2.534 | 0.007 | +0.004 | 1, 1, 1 |
| F 14 | 2.492 | 1.990 | −2.255 | held |  | 1, 1, 1 |
| F 15 | 0.791 | 5.602 | −1.990 | held |  | 1, 1, 1 |
| F 16 | 3.352 | 11.990 | −1.757 | held |  | 1, 1, 1 |
| F 17 | 4.765 | 2.909 | −1.363 | held |  | 1, 1, 1 |
| F 18 | 2.418 | 9.244 | −1.119 | held |  | 2, 2, 2 |
| F 19 | 0.498 | 0.470 | −0.837 | held |  | 1, 1, 1 |
| F 20 | 3.229 | 6.405 | −0.836 | held |  | 1, 1, 1 |
| F 21 | 4.923 | 10.024 | −0.284 | held |  | 2, 2, 2 |
| F 22 | 2.223 | 3.964 | −0.129 | held |  | 1, 1, 1 |
| F 23 | 3.302 | 1.408 | 0.130 | held |  | 1, 1, 1 |
| F 24 | 0.691 | 7.746 | 0.280 | held |  | 2, 2, 2 |
| F 25 | 2.387 | 11.364 | 0.834 | held |  | 1, 1, 1 |
| F 26 | 5.029 | 4.902 | 0.840 | held |  | 1, 1, 1 |
| F 27 | 3.195 | 8.527 | 1.115 | held |  | 2, 2, 2 |
| F 28 | 0.762 | 2.463 | 1.364 | held |  | 1, 1, 1 |
| F 29 | 2.263 | 5.781 | 1.757 | held |  | 1, 1, 1 |
| F 30 | 4.826 | 12.171 | 1.987 | held |  | 1, 1, 1 |
| F 31 | 3.035 | 3.381 | 2.255 | held |  | 1, 1, 1 |
| F 32 | 0.716 | 9.551 | 2.527 | 0.003 | +0.001 | 1, 1, 1 |
| F 33 | 2.489 | 0.741 | 2.958 | 0.023 | −0.013 | 1, 1, 1 |
| F 34 | 4.804 | 6.917 | 2.996 | 0.039 | +0.025 | 1, 1, 1 |
| F 35 | 0.792 | 4.228 | 3.226 | 0.016 | +0.003 | 1, 1, 1 |
| F 36 | 3.283 | 10.691 | 3.417 | 0.021 | +0.014 | 1, 1, 1 |
| F 37 | 4.742 | 1.585 | 3.844 | 0.012 | 0.000 | 1, 1, 1 |
| F 38 | 2.569 | 7.792 | 3.948 | 0.068 | +0.057 | 1, 1, 1 |
| F 39 | 0.532 | 11.576 | 4.417 | 0.042 | +0.032 | 1, 1, 1 |
| F 40 | 3.307 | 5.347 | 4.407 | 0.023 | −0.009 | 1, 1, 1 |
| F 41 | 4.770 | 8.650 | 4.977 | 0.078 | +0.067 | 1, 1, 1 |
| F 42 | 3.230 | 0.054 | 5.317 | 0.053 | −0.012 | 1, 1, 1 |
| F 43 | 0.554 | 6.221 | 5.359 | 0.051 | +0.011 | 1, 1, 1 |
| F 44 | 3.303 | 7.025 | 6.334 | 0.103 | +0.040 | 1, 1, 1 |
| Mo 45 | 1.557 | 10.776 | −4.680 | 0.057 | +0.041 | 6, 6, 6 |
| Mo 46 | 1.550 | 5.440 | −3.657 | 0.011 | 0.000 | 6, 6, 6 |
| Mo 47 | 4.009 | 1.251 | −1.548 | held |  | 6, 6, 6 |
| Mo 48 | 1.518 | 4.120 | 1.549 | held |  | 6, 6, 6 |
| Mo 49 | 4.065 | 12.338 | 3.653 | 0.017 | −0.001 | 6, 6, 6 |
| Mo 50 | 4.056 | 6.999 | 4.668 | 0.047 | +0.030 | 6, 6, 6 |
| Hf 51 | 4.059 | 8.097 | −0.847 | held |  | 6, 6, 6 |
| Hf 52 | 1.554 | 9.674 | 0.843 | held |  | 6, 6, 6 |

These are the cut slab's bonds that have an atom within 2 Å of the outermost ones, with the same pairs of atoms after relaxing.

| Bond | Count | Mean and range as cut (Å) | Relaxed (Å) |
| --- | --- | --- | --- |
| Mo–F | 16 | 1.830 (1.83) | 1.830 (1.83) |

The surface stress f is the face's pull on the crystal along it. VASP printed these stresses for the slab's lowest point and then for the crystal, where a negative one is tension. x and y are those of the coordinates above, in which the surface cell's edges are (5.008, 0.000) and (0.087, 12.401) Å.

```
  Direction    XX          YY          ZZ          XY          YZ          ZX
  in kB      -1.43408    -2.15442    -1.96768    -0.11339     0.00068     0.10454

  Direction    XX          YY          ZZ          XY          YZ          ZX
  in kB      -4.75433    -4.81608    -4.74050    -0.24495    -0.09717     0.20853
```

With the slab's cell of 1713.4 Å³, and the 704.4 Å³ that its atoms fill in the crystal, f = −0.01 (σ_slab V_slab − σ_crystal V_crystal)/2A in N/m. So f_xx = −0.01 × (−1.434 × 1713.4 − (−4.754) × 704.4)/(2 × 62.11) = −0.07 N/m, and likewise f_yy = 0.02 and f_xy = 0.00. Its principal values are −0.07 and 0.02 N/m. A positive value means that the face would shrink, and each is the mean of the slab's two sides.

At point 1, one step from the lowest, the slab's stress was:

```
  Direction    XX          YY          ZZ          XY          YZ          ZX
  in kB      -2.00543    -1.81613    -1.69752    -0.27198    -0.28977     0.12464
```

That step changes a principal value by at most 0.04 N/m.

The error bar of this face's principal stresses, in N/m, is 0.036 for the last step and 0.001 for the mesh, as tested on (0 1 −1), which combine as √(0.036² + 0.001²) = 0.036. It leaves out the thickness and the held atoms.

By Tersoff and Hamann's rule, an STM's current follows the density of the states between the Fermi level and the bias, at the tip. The tip is set to follow the density that those states have on average 2.5 Å above the outermost atom, or 8 times their largest near 5 Å if that is more. From VASP's partial densities the program returned:

| States | Window on the slab's zero (eV) | Levels in it | Density followed (e/Å³) | Lowest and highest tip (Å) | Corrugation (Å) |
| --- | --- | --- | --- | --- | --- |
| empty | −3.05 to −2.54 | 36 | 6.91e−05 | −1.28 and 2.10 | at least 3.38 |

The tip is kept between −2.0 and 5 Å. An image that rests on few levels depends on the k-mesh. A crystal with a gap would have to be doped, or be a thin film on a conductor, to be imaged.

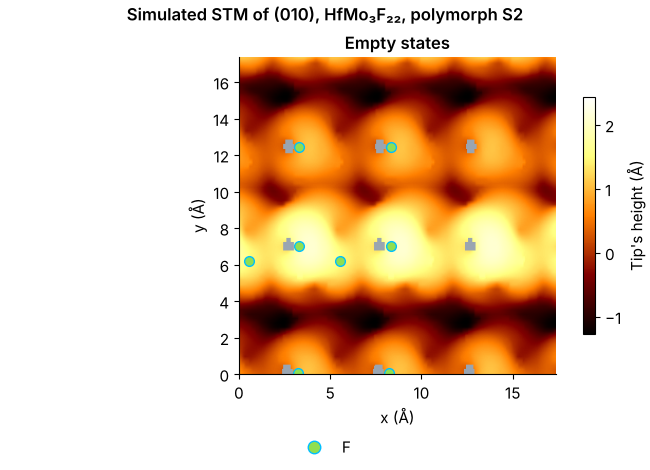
The (010) slab's upper side in a simulated constant-current STM, from its empty states within 0.5 eV of the gap. Heights are from the outermost atom, and the atoms within 1.2 Å of that are marked in the left half. In the grey areas the tip came within 1.5 Å of an atom, or within 0.15 Å of its lowest allowed height, before it reached that current, and gaps of under about 1 Å between such areas are grey too.

#### The (0 1 −1) face

The slab has 52 atoms in 1 repeat of the crystal, and as cut is 11.2 Å thick between its outermost atoms, with 15.0 Å of vacuum. Its surface cell is 5.008 by 13.854 Å at 89.5°, with an area of 69.39 Å², and its k-mesh is 3×1×1. The cut breaks no bond of the crystal's first shells. For speed the projectors are applied in real space, here and in the crystal's run. Its two sides differ, so a dipole correction is applied, and the energy is the mean of the two. The 21 atoms nearest the middle are held.

The crystal itself is calculated first, in a cell with the same surface vectors and a 3×1×2 mesh, so that errors of the mesh cancel. VASP printed:

```
  FREE ENERGIE OF THE ION-ELECTRON SYSTEM (eV)
  ---------------------------------------------------
  free  energy   TOTEN  =      -531.37449088 eV

  energy  without entropy=     -531.37449088  energy(sigma->0) =     -531.37449088

 POSITION                                       TOTAL-FORCE (eV/Angst)
 -----------------------------------------------------------------------------------
      2.39542     -0.67370      6.25842         0.002496     -0.011263      0.004569
      0.65654      1.11403      9.33026        -0.003908     -0.000273      0.003067
      0.18194      9.05097      3.69436         0.001282     -0.004805     -0.006939
      2.35580      4.27926      4.30418         0.005111     -0.010123      0.004702
      4.89728      4.68326      2.73224        -0.005172     -0.011914     -0.004665
      3.38593     -2.46158      4.20096        -0.001092      0.013809     -0.007018
      5.02938      8.69091      6.41355        -0.009799     -0.004934      0.006193
      3.17406      7.00285      3.23185        -0.003891      0.005174      0.008219
      0.91412      1.69394      6.45521        -0.004022      0.014189     -0.004089
      3.36112      6.25999      5.89738         0.006850     -0.001026      0.002494
      2.43280      0.61932      0.76445        -0.010191      0.000908     -0.003146
      0.82317      6.11635      7.63633         0.006548     -0.003744      0.003498
      0.87113     12.04481      0.24872         0.010380      0.005402     -0.006959
      2.66698      3.17771      9.73565        -0.005818      0.001550     -0.002594
      4.87185      0.13842      2.08705         0.003622     -0.002086     -0.004428
      0.63039      2.85238      1.03736        -0.000717     -0.004623      0.002758
      0.86310     -3.28562      8.31909         0.000887      0.012866     -0.002119
      3.37513     -3.63321      9.94080         0.003113      0.006463      0.006050
      3.44424     11.97527      1.67733         0.002118     -0.002192     -0.000042
      0.71176     11.68362      2.96984        -0.002710      0.005647      0.005009
      4.88031      5.18380      0.21101         0.000703     -0.012137      0.001412
      2.62414      4.88585      1.46793         0.004794      0.002626     -0.002160
      2.61915     -0.12033      3.43051         0.003769     -0.005975     -0.007997
      4.86523     -0.34339      4.63296        -0.007818     -0.010374     -0.010053
      3.43507      2.59942      2.36063        -0.004718      0.009527     -0.005493
      3.32795      5.88123      8.75469         0.005936     -0.002853     -0.000841
      2.40591      9.34440      2.46254        -0.001059     -0.013856      0.004723
      0.92785      7.22414      2.03100         0.008520      0.010828      0.010040
      0.15306      4.02486      5.62937        -0.000812      0.003856     -0.004350
      2.39593      3.77863      6.87540        -0.000990     -0.005103     -0.003188
      2.45957      8.76032      4.98563         0.000658      0.003429      0.002154
      0.92333      6.74318      4.57739        -0.001306      0.003067      0.002854
      0.89472      2.19439      3.93332         0.005333      0.012052      0.004539
      3.16786      1.99211      5.19670        -0.002072     -0.001338     -0.000270
      0.89542     -2.70390      5.76451         0.005918      0.003215      0.004474
      3.10203     -3.03114      7.07733         0.002237     -0.000956      0.001862
      4.90786      3.43179      8.49535         0.002107     -0.010689      0.005360
      3.41870      1.35474      8.04987         0.002394      0.009381      0.002579
      0.10837     -0.96303      7.49262         0.002252      0.000043     -0.008490
      2.35425     -1.21233      8.76958        -0.003117     -0.006001     -0.005043
      4.89275      9.58994      0.90108        -0.002202     -0.002991     -0.004790
      3.40131      7.55464      0.40944        -0.001349      0.012073     -0.005068
      4.94599     -5.96744      9.17708        -0.006225      0.003066     -0.001443
      2.55072      8.12141      8.05909        -0.006354      0.000764      0.000610
      4.14184      3.88281      1.26876        -0.000357      0.006186      0.006132
      4.11426     -1.13936      3.16774        -0.000474     -0.005799      0.024041
      1.65042      2.99538      5.39629        -0.000635     -0.007897     -0.004134
      1.67878      8.02132      3.49545        -0.000486      0.001943     -0.016802
      1.61605     -1.97881      7.27953        -0.000145      0.005329      0.004417
      4.15486      2.12729      9.53770        -0.000321     -0.011326      0.000277
      1.68702      6.76262      9.53779        -0.000496     -0.004235      0.026570
      4.19162      7.23995      7.27597         0.001226      0.005123     -0.026481
 -----------------------------------------------------------------------------------
    total drift:                                0.006737      0.001878     -0.005256
```

Its 52 atoms have −531.3745 eV, or −10.21874 eV each, and its largest force is 0.027 eV/Å. Those leftover forces are taken off the slab's, and the work that they do is added back to its energy, so that only the face moves the atoms.

The slab's point 1:

```
       N       E                     dE             d eps       ncg     rms          rms(c)
DAV:   1    -0.530530865857E+03   -0.53053E+03   -0.96094E+00  1392   0.170E+01    0.492E+01
DAV:   2    -0.530177627368E+03    0.35324E+00   -0.51559E-01  1704   0.472E+00    0.434E+01
DAV:   3    -0.530933168781E+03   -0.75554E+00   -0.19258E+00  1776   0.817E+00    0.168E+01
DAV:   4    -0.530130503471E+03    0.80267E+00   -0.11033E+00  1720   0.753E+00    0.465E+00
DAV:   5    -0.530150726438E+03   -0.20223E-01   -0.76611E-02  1608   0.127E+00    0.114E+00
DAV:   6    -0.530147757050E+03    0.29694E-02   -0.10950E-02  1744   0.626E-01    0.126E+00
DAV:   7    -0.530147277604E+03    0.47945E-03   -0.36913E-03  1632   0.323E-01    0.220E-01
DAV:   8    -0.530147446725E+03   -0.16912E-03   -0.48386E-04  1544   0.131E-01    0.822E-02
DAV:   9    -0.530147613375E+03   -0.16665E-03   -0.19342E-04  1464   0.773E-02    0.452E-02
DAV:  10    -0.530147680786E+03   -0.67411E-04   -0.18094E-05   792   0.362E-02    0.338E-02
DAV:  11    -0.530147823660E+03   -0.14287E-03   -0.18993E-05   800   0.346E-02    0.382E-02
DAV:  12    -0.530148078714E+03   -0.25505E-03   -0.93450E-05  1208   0.533E-02    0.243E-02
DAV:  13    -0.530148111440E+03   -0.32726E-04   -0.36912E-05   912   0.318E-02    0.184E-02
DAV:  14    -0.530148201998E+03   -0.90558E-04   -0.14784E-05   768   0.356E-02    0.646E-03
DAV:  15    -0.530148243554E+03   -0.41556E-04   -0.59407E-05  1064   0.287E-02    0.234E-02
DAV:  16    -0.530148287636E+03   -0.44082E-04   -0.12443E-05   736   0.223E-02    0.109E-02
DAV:  17    -0.530148298190E+03   -0.10554E-04   -0.45492E-06   656   0.135E-02
   1 F= -.53014830E+03 E0= -.53014830E+03  d E =-.620298E-14

  FREE ENERGIE OF THE ION-ELECTRON SYSTEM (eV)
  ---------------------------------------------------
  free  energy   TOTEN  =      -530.14829819 eV

  energy  without entropy=     -530.14829819  energy(sigma->0) =     -530.14829819

 dipolmoment           0.000000      0.000000     -0.053658 electrons x Angstroem

 POSITION                                       TOTAL-FORCE (eV/Angst)
 -----------------------------------------------------------------------------------
      0.94006      2.08998      7.51742         0.028035      0.020255      0.080028
      2.47284      4.13765      7.81186        -0.063133     -0.047317      0.053397
      3.19139      1.87892      8.81832        -0.018564     -0.000197     -0.025934
      0.22965      4.01449      9.11473         0.002366      0.034298      0.007231
      0.98285     11.18959      9.32414         0.066181     -0.015529      0.060237
      3.34622      6.32053      9.42252         0.033274      0.019224      0.079836
      2.53566     13.16774      9.83256        -0.060650     -0.053787      0.050495
      5.04208      8.63981      9.89837        -0.040387     -0.039738      0.062675
      0.91660      1.70181     10.05448        -0.001795     -0.018556      0.021559
      2.44858      3.76571     10.40238         0.012647      0.029363      0.063386
      3.19496     10.79702     10.63583        -0.001540     -0.023501     -0.007254
      0.21825     12.89091     11.05930         0.014620      0.040316      0.019839
      0.82317      6.11635     11.20301        -0.043685     -0.001184     -0.042259
      3.41870      1.35474     11.61656         0.004352      0.013503      0.036015
      2.55072      8.12141     11.62577         0.045342      0.013150     -0.035976
      0.97298     10.56833     11.88577        -0.026829     -0.038665      0.001069
      4.90786      3.43179     12.06204         0.014466      0.007583     -0.009368
      3.32795      5.88123     12.32138        -0.005407     -0.001317     -0.047394
      2.46413     12.64161     12.33627        -0.019243     -0.034196     -0.042224
      5.05587      7.88650     12.74376        -0.006497      0.021725     -0.061612
      0.65654      1.11403     12.89694        -0.012107      0.005505      0.014897
      2.66698      3.17771     13.30233        -0.015166      0.015095      0.003137
      3.48501     10.22073     13.50748         0.011626     -0.026368      0.001412
      4.96749     12.30523     13.92949         0.023293     -0.007971      0.005339
      0.84842      5.31230     13.96721         0.008759      0.014400     -0.002574
      3.37860      0.82213     14.12793         0.006461      0.024454      0.005833
      2.51997      7.74076     14.48294         0.009651     -0.009428     -0.001025
      4.87004      2.85743     14.61957        -0.005486      0.000975      0.019056
      0.71756      9.97382     14.75585        -0.020613     -0.047242      0.017361
      2.71713     12.02263     15.16667         0.008681     -0.000975      0.045216
      3.40577      5.26006     15.43907         0.025582      0.000769     -0.007085
      0.87815      0.52110     15.83618         0.010686     -0.016302     -0.009885
      5.00622      7.24669     15.82164         0.008940      0.033026     -0.035957
      3.49814      9.74510     16.08952         0.031315      0.009523     -0.012669
      2.41200      2.54630     16.26752         0.002665     -0.003773      0.014044
      4.98756     11.80103     16.44835         0.013399     -0.008878      0.003746
      0.67883      4.91948     16.70578         0.006888     -0.019113      0.000450
      3.13904      0.18149     17.06081        -0.011893     -0.006967     -0.003651
      2.78066      7.08406     17.17808        -0.004896     -0.017050      0.018529
      0.20137      2.30607     17.60059         0.021062     -0.001870     -0.003292
      3.44734      4.71436     17.96457         0.014885      0.014190     -0.024452
      1.00838     13.80993     18.36608         0.063529      0.022688     -0.044610
      5.02197      6.74915     18.37284        -0.037763      0.006288     -0.053989
      2.49068      1.96091     18.78946        -0.083397      0.008771     -0.041883
      1.70351      2.93510      8.95038         0.049968     -0.020697     -0.182594
      1.72524     11.87499     10.84423         0.007403      0.122253     -0.102381
      4.15486      2.12729     13.10438         0.018910     -0.060875      0.048766
      4.22901     11.00424     14.98725        -0.053564      0.091596     -0.024896
      4.22194      5.99287     16.91233        -0.027132     -0.047283      0.086485
      1.66867      1.24367     17.31998         0.005467      0.040261      0.030132
      4.19181      7.24194     10.83394        -0.012267     -0.020296     -0.057722
      1.68702      6.76262     13.10448         0.001561     -0.020135      0.030517
 -----------------------------------------------------------------------------------
    total drift:                               -0.022291     -0.017200      0.009706
```

The slab's point 2, which is its lowest:

```
       N       E                     dE             d eps       ncg     rms          rms(c)
DAV:   1    -0.530162465521E+03   -0.53016E+03   -0.92621E-05  1320   0.470E-02    0.224E-02
DAV:   2    -0.530162474879E+03   -0.93579E-05   -0.13761E-05   712   0.283E-02    0.155E-02
DAV:   3    -0.530162490117E+03   -0.15237E-04   -0.11047E-05   648   0.209E-02    0.729E-03
DAV:   4    -0.530162510516E+03   -0.20399E-04   -0.12012E-05   672   0.179E-02    0.367E-03
DAV:   5    -0.530162527341E+03   -0.16825E-04   -0.53389E-06   656   0.168E-02    0.310E-03
DAV:   6    -0.530162525256E+03    0.20857E-05   -0.56904E-06   616   0.129E-02
   1 F= -.53016253E+03 E0= -.53016253E+03  d E =-.738850E-14

  FREE ENERGIE OF THE ION-ELECTRON SYSTEM (eV)
  ---------------------------------------------------
  free  energy   TOTEN  =      -530.16252526 eV

  energy  without entropy=     -530.16252526  energy(sigma->0) =     -530.16252526

 dipolmoment           0.000000      0.000000     -0.041027 electrons x Angstroem

 POSITION                                       TOTAL-FORCE (eV/Angst)
 -----------------------------------------------------------------------------------
      0.90845      2.06037      7.56828         0.011427      0.000352     -0.004098
      2.41589      4.14376      7.80779         0.012574     -0.009914      0.008953
      3.19782      1.89355      8.78759         0.000049      0.004584     -0.002518
      0.22716      4.00613      9.15645        -0.007100     -0.000742      0.012217
      1.00562     11.16115      9.33015        -0.006017      0.000208     -0.006259
      3.34416      6.30800      9.43547         0.001714     -0.010698     -0.002845
      2.51135     13.17635      9.82754         0.013433      0.000583     -0.002447
      5.02905      8.64458      9.91294        -0.004997     -0.002167      0.003828
      0.94853      1.69488     10.09338        -0.007642      0.016855      0.000679
      2.46601      3.76192     10.41070         0.004645     -0.004274     -0.008873
      3.20584     10.81101     10.64242         0.006855      0.000470      0.002296
      0.21825     12.89091     11.05930        -0.019406      0.023091     -0.006945
      0.82317      6.11635     11.20301        -0.006194     -0.022669     -0.024523
      3.41870      1.35474     11.61656         0.010457      0.007320      0.027614
      2.55072      8.12141     11.62577         0.015860      0.014559     -0.013520
      0.97298     10.56833     11.88577        -0.014927     -0.001779     -0.008324
      4.90786      3.43179     12.06204         0.013449      0.006098      0.004966
      3.32795      5.88123     12.32138        -0.012931     -0.027151     -0.010409
      2.46413     12.64161     12.33627         0.007001     -0.018114     -0.009014
      5.05587      7.88650     12.74376         0.001811      0.011051     -0.040670
      0.65654      1.11403     12.89694        -0.019424      0.009746      0.017281
      2.66698      3.17771     13.30233        -0.012749      0.012897      0.000598
      3.48501     10.22073     13.50748        -0.009319      0.009191      0.022771
      4.96749     12.30523     13.92949        -0.008931     -0.005092     -0.007985
      0.84842      5.31230     13.96721         0.017524      0.006247     -0.008633
      3.37860      0.82213     14.12793         0.008221      0.022728     -0.000769
      2.51997      7.74076     14.48294        -0.001385     -0.014699     -0.002537
      4.87004      2.85743     14.61957        -0.004245      0.003279      0.008707
      0.71756      9.97382     14.75585         0.006726     -0.050658     -0.000697
      2.71645     12.01350     15.20111         0.003427      0.007145     -0.009150
      3.41757      5.24639     15.41857        -0.003791     -0.003324     -0.004070
      0.91077      0.51607     15.78188        -0.000118      0.021299      0.007763
      4.98084      7.24361     15.79548         0.002953     -0.002016     -0.003396
      3.52271      9.73340     16.09161        -0.007589      0.008668     -0.006084
      2.40121      2.58336     16.22785         0.004532     -0.005217     -0.009205
      5.00186     11.80118     16.44179        -0.011473     -0.008606     -0.007117
      0.68751      4.92658     16.70838        -0.001720      0.011249      0.002553
      3.17492      0.24618     17.02881         0.005024      0.022734      0.004398
      2.74499      7.03365     17.17444         0.000702     -0.005323     -0.011233
      0.16722      2.28096     17.52893        -0.003960     -0.013523     -0.030076
      3.47782      4.69049     17.95463        -0.007389      0.013805     -0.008102
      1.06579     13.79564     18.30628        -0.011677     -0.002528      0.000347
      4.99941      6.79123     18.33860        -0.008169     -0.020644     -0.014564
      2.41826      2.02382     18.75510         0.015066     -0.000380      0.000338
      1.70194      2.93044      8.96644        -0.016934     -0.010109     -0.008489
      1.72570     11.87656     10.84408        -0.000069     -0.004293      0.016570
      4.15486      2.12729     13.10438         0.028289     -0.050294      0.046039
      4.22901     11.00424     14.98725         0.030308      0.054203      0.041404
      4.21617      5.98534     16.89794         0.007634     -0.004097      0.022210
      1.67066      1.26536     17.26929        -0.000606     -0.003787     -0.010664
      4.18962      7.23673     10.83904        -0.000166      0.009063     -0.019219
      1.68702      6.76262     13.10448        -0.020750      0.004670      0.050904
 -----------------------------------------------------------------------------------
    total drift:                               -0.023406     -0.047299     -0.018961
```

The whole job in r²SCAN+rVV10, with the crystal's run, took 27 minutes on a machine with 16 CPU cores. For each point the relaxation's driver returned the following. Its force is the largest on a free atom, after the crystal's are taken off.

| Point | Energy (eV) | Work added back (eV) | Largest force (eV/Å) | Surface energy (J/m²) | Expected further fall (J/m²) | Electronic cycles |
| --- | --- | --- | --- | --- | --- | --- |
| 1 | −530.1483 | 0.0017 | 0.186 | 0.1418 | 0.0018 | 17 |
| 2 | −530.1625 | 0.0000 | 0.026 | 0.1399 | 0.0001 | 6 |

At the lowest point, γ = (E_slab + W − N e_crystal)/2A = (−530.1625 + (0.0000) − 52 × (−10.21874))/(2 × 69.39) = 0.00873 eV/Å², or 0.140 J/m². PET-MAD gave 0.136. The largest force on a held atom is 0.07 eV/Å. The relaxation ends here, since the forces on free atoms are under 0.04 eV/Å.

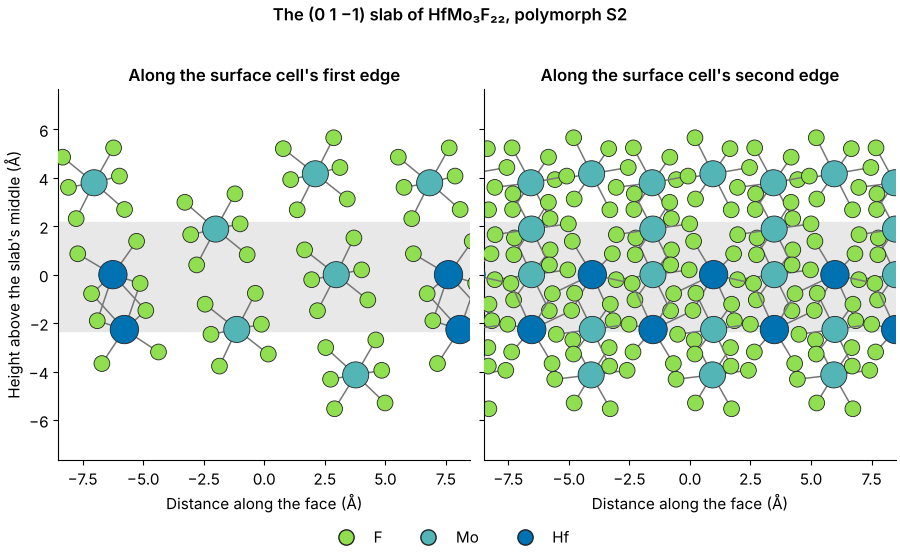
The (0 1 −1) slab at its lowest point in DFT, seen edge on from two directions, with vacuum above and below. The grey band spans the atoms that were held where the crystal has them.

To test the thickness, the same cut is relaxed in PET-MAD with more repeats and a deeper skin of free atoms, in the cut's own symmetry. It returned:

| Atoms | Thickness (Å) | Energy (eV) | Crystal's energy per atom (eV) | γ (J/m²) |
| --- | --- | --- | --- | --- |
| 52 | 11.20 | −334.6658 | −6.458495 | 0.1358 |
| 104 | 21.36 | −670.5180 | −6.458495 | 0.1346 |
| 156 | 31.51 | −1006.3696 | −6.458495 | 0.1334 |

To test the mesh, the first point is run again on 4×2×1, with the crystal on 4×2×2. The crystal's energy and then the slab's:

```
  FREE ENERGIE OF THE ION-ELECTRON SYSTEM (eV)
  ---------------------------------------------------
  free  energy   TOTEN  =      -531.37439565 eV

  energy  without entropy=     -531.37439565  energy(sigma->0) =     -531.37439565

  FREE ENERGIE OF THE ION-ELECTRON SYSTEM (eV)
  ---------------------------------------------------
  free  energy   TOTEN  =      -530.14840167 eV

  energy  without entropy=     -530.14840167  energy(sigma->0) =     -530.14840167
```

With 0.0017 eV of work added back, they give 0.1417 J/m² against 0.1418, a change of −0.0001.

Once relaxed it has F outermost. The atom that moved most is F 2, by 0.16 Å. The atoms are numbered in the order of VASP's output. In the table x and y lie in the face and z is the height above the slab's middle, all in Å. The move is from the atom's place in the crystal, and a positive outward move is away from the middle. Neighbours are counted out to the bonds' cutoffs.

| Atom | x | y | z | Move | Outward | Neighbours in the crystal, as cut and relaxed |
| --- | --- | --- | --- | --- | --- | --- |
| F 1 | 0.908 | 2.060 | −5.534 | 0.151 | −0.068 | 1, 1, 1 |
| F 2 | 2.416 | 4.144 | −5.294 | 0.161 | +0.063 | 1, 1, 1 |
| F 3 | 3.198 | 1.894 | −4.314 | 0.106 | −0.024 | 1, 1, 1 |
| F 4 | 0.227 | 4.006 | −3.946 | 0.086 | +0.040 | 1, 1, 1 |
| F 5 | 1.006 | 11.161 | −3.772 | 0.011 | +0.001 | 1, 1, 1 |
| F 6 | 3.344 | 6.308 | −3.667 | 0.058 | +0.029 | 1, 1, 1 |
| F 7 | 2.511 | 13.176 | −3.275 | 0.008 | −0.002 | 1, 1, 1 |
| F 8 | 5.029 | 8.645 | −3.189 | 0.082 | +0.067 | 1, 1, 1 |
| F 9 | 0.949 | 1.695 | −3.009 | 0.079 | −0.071 | 1, 1, 1 |
| F 10 | 2.466 | 3.762 | −2.691 | 0.079 | +0.031 | 1, 1, 1 |
| F 11 | 3.206 | 10.811 | −2.460 | 0.013 | +0.002 | 1, 1, 1 |
| F 12 | 0.218 | 12.891 | −2.043 | held |  | 1, 1, 1 |
| F 13 | 0.823 | 6.116 | −1.899 | held |  | 2, 2, 2 |
| F 14 | 3.419 | 1.355 | −1.485 | held |  | 1, 1, 1 |
| F 15 | 2.551 | 8.121 | −1.476 | held |  | 2, 2, 2 |
| F 16 | 0.973 | 10.568 | −1.216 | held |  | 1, 1, 1 |
| F 17 | 4.908 | 3.432 | −1.040 | held |  | 1, 1, 1 |
| F 18 | 3.328 | 5.881 | −0.781 | held |  | 2, 2, 2 |
| F 19 | 2.464 | 12.642 | −0.766 | held |  | 1, 1, 1 |
| F 20 | 5.056 | 7.886 | −0.358 | held |  | 2, 2, 2 |
| F 21 | 0.657 | 1.114 | −0.205 | held |  | 1, 1, 1 |
| F 22 | 2.667 | 3.178 | 0.200 | held |  | 1, 1, 1 |
| F 23 | 3.485 | 10.221 | 0.405 | held |  | 1, 1, 1 |
| F 24 | 4.967 | 12.305 | 0.827 | held |  | 1, 1, 1 |
| F 25 | 0.848 | 5.312 | 0.865 | held |  | 1, 1, 1 |
| F 26 | 3.379 | 0.822 | 1.026 | held |  | 1, 1, 1 |
| F 27 | 2.520 | 7.741 | 1.381 | held |  | 1, 1, 1 |
| F 28 | 4.870 | 2.857 | 1.518 | held |  | 1, 1, 1 |
| F 29 | 0.718 | 9.974 | 1.654 | held |  | 1, 1, 1 |
| F 30 | 2.716 | 12.014 | 2.099 | 0.017 | +0.015 | 1, 1, 1 |
| F 31 | 3.418 | 5.246 | 2.317 | 0.023 | +0.023 | 1, 1, 1 |
| F 32 | 0.911 | 0.516 | 2.680 | 0.041 | +0.032 | 1, 1, 1 |
| F 33 | 4.981 | 7.244 | 2.693 | 0.029 | −0.010 | 1, 1, 1 |
| F 34 | 3.523 | 9.733 | 2.990 | 0.018 | +0.012 | 1, 1, 1 |
| F 35 | 2.401 | 2.583 | 3.126 | 0.058 | +0.047 | 1, 1, 1 |
| F 36 | 5.002 | 11.801 | 3.340 | 0.020 | −0.009 | 1, 1, 1 |
| F 37 | 0.688 | 4.927 | 3.606 | 0.032 | +0.020 | 1, 1, 1 |
| F 38 | 3.175 | 0.246 | 3.927 | 0.085 | +0.078 | 1, 1, 1 |
| F 39 | 2.745 | 7.034 | 4.072 | 0.057 | +0.025 | 1, 1, 1 |
| F 40 | 0.167 | 2.281 | 4.427 | 0.122 | +0.116 | 1, 1, 1 |
| F 41 | 3.478 | 4.690 | 4.853 | 0.047 | +0.035 | 1, 1, 1 |
| F 42 | 0.956 | −0.058 | 5.204 | 0.089 | +0.010 | 1, 1, 1 |
| F 43 | 4.999 | 6.791 | 5.237 | 0.050 | −0.013 | 1, 1, 1 |
| F 44 | 2.418 | 2.024 | 5.653 | 0.054 | +0.051 | 1, 1, 1 |
| Mo 45 | 1.702 | 2.930 | −4.136 | 0.083 | −0.003 | 6, 6, 6 |
| Mo 46 | 1.726 | 11.877 | −2.258 | 0.003 | +0.002 | 6, 6, 6 |
| Mo 47 | 4.155 | 2.127 | 0.002 | held |  | 6, 6, 6 |
| Mo 48 | 4.229 | 11.004 | 1.885 | held |  | 6, 6, 6 |
| Mo 49 | 4.216 | 5.985 | 3.796 | 0.019 | +0.012 | 6, 6, 6 |
| Mo 50 | 1.671 | 1.265 | 4.167 | 0.062 | +0.055 | 6, 6, 6 |
| Hf 51 | 4.190 | 7.237 | −2.263 | 0.005 | +0.004 | 6, 6, 6 |
| Hf 52 | 1.687 | 6.763 | 0.002 | held |  | 6, 6, 6 |

These are the cut slab's bonds that have an atom within 2 Å of the outermost ones, with the same pairs of atoms after relaxing.

| Bond | Count | Mean and range as cut (Å) | Relaxed (Å) |
| --- | --- | --- | --- |
| Hf–F | 1 | 1.884 (1.88) | 1.883 (1.88) |
| Mo–F | 19 | 1.831 (1.83 to 1.84) | 1.830 (1.82 to 1.84) |

The surface stress f is the face's pull on the crystal along it. VASP printed these stresses for the slab's lowest point and then for the crystal, where a negative one is tension. x and y are those of the coordinates above, in which the surface cell's edges are (5.008, 0.000) and (0.110, 13.854) Å.

```
  Direction    XX          YY          ZZ          XY          YZ          ZX
  in kB      -1.77434    -1.49004    -1.60452    -0.12636    -0.07178    -0.06438

  Direction    XX          YY          ZZ          XY          YZ          ZX
  in kB      -4.62369    -4.16754    -4.71509    -0.30781    -0.01139    -0.06330
```

With the slab's cell of 1818.2 Å³, and the 704.4 Å³ that its atoms fill in the crystal, f = −0.01 (σ_slab V_slab − σ_crystal V_crystal)/2A in N/m. So f_xx = −0.01 × (−1.774 × 1818.2 − (−4.624) × 704.4)/(2 × 69.39) = 0.00 N/m, and likewise f_yy = −0.02 and f_xy = 0.00. Its principal values are −0.02 and 0.00 N/m. A positive value means that the face would shrink, and each is the mean of the slab's two sides.

At point 1, one step from the lowest, the slab's stress was:

```
  Direction    XX          YY          ZZ          XY          YZ          ZX
  in kB      -2.64557    -1.50054    -2.37405    -0.39561     0.14757    -0.19959
```

That step changes a principal value by at most 0.12 N/m.

At the starting geometry the slab's stress and the crystal's on the finer mesh were:

```
  Direction    XX          YY          ZZ          XY          YZ          ZX
  in kB      -2.65090    -1.50082    -2.33597    -0.39256     0.15087    -0.19968

  Direction    XX          YY          ZZ          XY          YZ          ZX
  in kB      -4.62171    -4.18488    -4.73121    -0.28889    -0.01106    -0.06416
```

There f_xx, f_yy and f_xy are 0.11, −0.01 and 0.04 N/m on the usual mesh, and 0.11, −0.02 and 0.04 on the finer. The largest change of a principal value is 0.00 N/m.

The error bar of this face's principal stresses, in N/m, is 0.124 for the last step and 0.001 for the mesh, which combine as √(0.124² + 0.001²) = 0.124. It leaves out the thickness and the held atoms.

By Tersoff and Hamann's rule, an STM's current follows the density of the states between the Fermi level and the bias, at the tip. The tip is set to follow the density that those states have on average 2.5 Å above the outermost atom, or 8 times their largest near 5 Å if that is more. From VASP's partial densities the program returned:

| States | Window on the slab's zero (eV) | Levels in it | Density followed (e/Å³) | Lowest and highest tip (Å) | Corrugation (Å) |
| --- | --- | --- | --- | --- | --- |
| filled | −7.95 to −7.44 | 28 | 1.70e−04 | −1.85 and 1.71 | at least 3.56 |
| empty | −3.27 to −2.76 | 36 | 8.01e−05 | −1.39 and 2.20 | at least 3.59 |

The tip is kept between −2.0 and 5 Å. An image that rests on few levels depends on the k-mesh. A crystal with a gap would have to be doped, or be a thin film on a conductor, to be imaged.

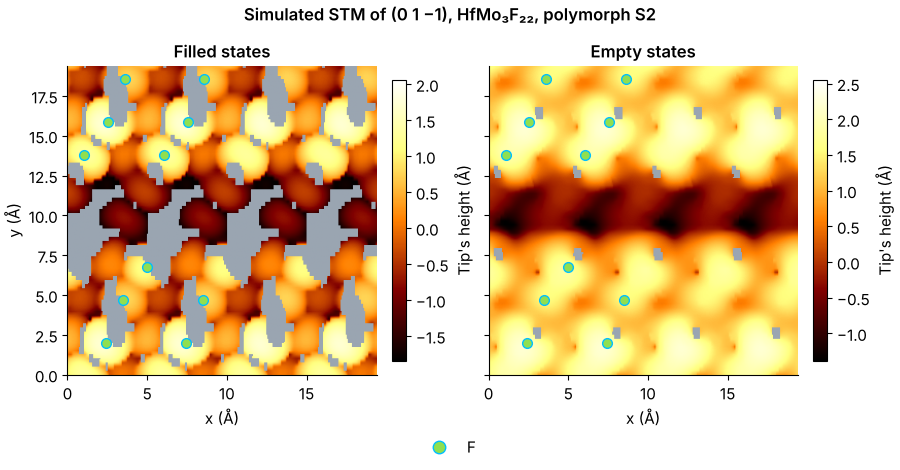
The (0 1 −1) slab's upper side in a simulated constant-current STM, from its filled and empty states within 0.5 eV of the gap. Heights are from the outermost atom, and the atoms within 1.2 Å of that are marked in the left half. In the grey areas the tip came within 1.5 Å of an atom, or within 0.15 Å of its lowest allowed height, before it reached that current, and gaps of under about 1 Å between such areas are grey too.

### What the slabs give

| Face | DFT (J/m²) | PET-MAD (J/m²) | Ratio | 2γ in DFT (meV/Å²) |
| --- | --- | --- | --- | --- |
| (012) | 0.109 | 0.105 | 1.04 | 13.6 |
| (010) | 0.135 | 0.139 | 0.98 | 16.9 |
| (0 1 −1) | 0.140 | 0.136 | 1.03 | 17.5 |

The errors of (012) in J/m² are 0.000 for further relaxation, 0.001 for the thickness and 0.000 for the mesh, which combine as √(0.000² + 0.001² + 0.000²) = 0.001 (rounded up to 0.01). The errors of (010) in J/m² are 0.000 for further relaxation, 0.002 for the thickness and 0.000 for the mesh, which combine as √(0.000² + 0.002² + 0.000²) = 0.002 (rounded up to 0.01). The errors of (0 1 −1) in J/m² are 0.000 for further relaxation, 0.002 for the thickness and 0.000 for the mesh, which combine as √(0.000² + 0.002² + 0.000²) = 0.002 (rounded up to 0.01). The mesh's was found on (0 1 −1), and is taken for every face. The error bars cover further relaxation, the thickness and the mesh. They don't cover the functional's own error.

The least work that parts the crystal along (012) is that of making two faces, 2γ = 0.218 J/m². A real crack takes more. Since that cut breaks no bond of the first shells, it is also the energy of peeling thick flakes apart there.

### Result

Of the 3 faces calculated in r²SCAN+rVV10, the lowest is (012) at 0.11 ± 0.01 J/m², with F outermost. Its cut breaks no bond of the crystal's first shells. Making two such faces takes 2γ = 0.22 J/m², or 14 meV/Å². Next come (010) at 0.14 ± 0.01 and (0 1 −1) at 0.14 ± 0.01 J/m². PET-MAD gives 0.10, 0.14 and 0.14 for these. The error bars cover further relaxation, the thickness and the mesh. They don't cover the functional's own error. In PET-MAD the 11 faces run from 0.10 to 0.21 J/m².

By PET-MAD's energies the equilibrium crystal has the most area on (012) (30% of its area), (0 2 −1) (16%) and (0 1 −1) (11%), with a mean of 0.14 J/m².

### Limits

The faces are clean, in vacuum and at 0 K, and have the crystal's own composition. A rearrangement that one shake missed, a reconstruction in a larger cell, another termination or adsorbed molecules could lower them. The two sides of (0 1 −1) differ, so its energy is their mean. The shape lacks (212), (1 −5 1), (1 3 −5) and (0 4 −3), which gave no usable slab and might take a share of it. Spin–orbit coupling is left out, though it is strong in Hf.

## Band edges against the vacuum of HfMo₃F₂₂, polymorph S2

### Set-up

The slabs are cut from polymorph S2, as DFT relaxed it. The slabs are those of the surface energies, with the same indices.

A crystal's levels have no zero of their own, so a slab ties them to the vacuum. A thin slab's own levels are moved by its faces and by confinement, so the crystal's edges are carried into it instead, by the potential at the cores of the atoms in its middle. The ionisation energy runs from the valence top to the vacuum, and the electron affinity from the conduction bottom. Both depend on the face, through its dipole.

### The crystal

In r²SCAN+rVV10 on a 5×2×2 mesh, VASP printed the potential at each atom's core, and the levels at the k-points of the two edges:

```
 average (electrostatic) potential at core
       1-121.7484       2-121.7686       3-121.8020       4-121.7615       5-121.7362
       6-121.8209       7-120.4618       8-121.8000       9-121.7204      10-120.4613
      11-120.4619      12-121.5355      13-120.4634      14-121.7503      15-121.8145
      16-121.7337      17-121.7632      18-121.7433      19-121.8112      20-121.8007
      21-121.7219      22-121.7548      23-121.8003      24-121.8231      25-121.7602
      26-121.5391      27-121.8230      28-121.8253      29-121.7350      30-121.7430
      31-121.8107      32-121.8127      33-121.7375      34-121.7543      35-121.7691
      36-121.7488      37-121.7658      38-121.7435      39-121.7690      40-121.7420
      41-121.7682      42-121.7458      43-121.5362      44-121.5384      45-116.2968
      46-116.3679      47-116.2969      48-116.3683      49-116.3104      50-116.3105
      51 -97.5215      52 -97.5206

 k-point     9 :       0.4000    0.0000    0.5000
  band No.  band energies     occupation 
    206      -2.5839      2.00000
    207      -2.3766      2.00000
    208      -2.3677      2.00000
    209       1.8032      0.00000
    210       1.8141      0.00000
    211       1.8162      0.00000

 k-point     1 :       0.0000    0.0000    0.0000
  band No.  band energies     occupation 
    206      -2.6379      2.00000
    207      -2.3852      2.00000
    208      -2.3769      2.00000
    209       1.7847      0.00000
    210       1.8016      0.00000
    211       1.8358      0.00000
```

The highest filled level is −2.368 eV and the lowest empty one 1.785, on the crystal's own zero. The band structure of this state, which has more k-points and is given with its DFT results, found its top 0.000 eV above the mesh's, so at −2.368 eV, and a gap of 4.150.

### The (012) face

The slab has 104 atoms in 2 repeats of the crystal, and as cut is 7.0 Å thick. No thicker one was run in DFT.

This is VASP's electrostatic energy of an electron, averaged over planes, on the slab's own zero. Each pair is a height above the slab's middle in Å and the energy in eV.

```
−10.51 3.429; −10.01 3.429; −9.51 3.429; −9.01 3.429; −8.51 3.429; −8.01 3.428; −7.51 3.428; −7.01 3.428; −6.51 3.427; −6.01 3.426; −5.51 3.423; −5.01 3.400; −4.51 3.226; −4.01 1.747; −3.51 −8.440; −3.01 −8.722; −2.51 −8.657; −2.01 −8.648; −1.51 −8.927; −1.01 −8.264; −0.51 1.809; −0.01 3.047; 0.49 1.917; 0.99 −7.861; 1.49 −9.154; 1.99 −8.543; 2.49 −8.765; 2.99 −8.509; 3.49 −8.775; 3.99 1.640; 4.49 3.212; 4.99 3.399; 5.49 3.422; 5.99 3.426; 6.49 3.427; 6.99 3.428; 7.49 3.428; 7.99 3.428; 8.49 3.429; 8.99 3.429; 9.49 3.429; 9.99 3.429; 10.49 3.429
```

The vacuum level, read 1.5 Å from the cell's edge, is 3.429 eV. It changes by 0.000 eV over the next 0.7 Å inward.

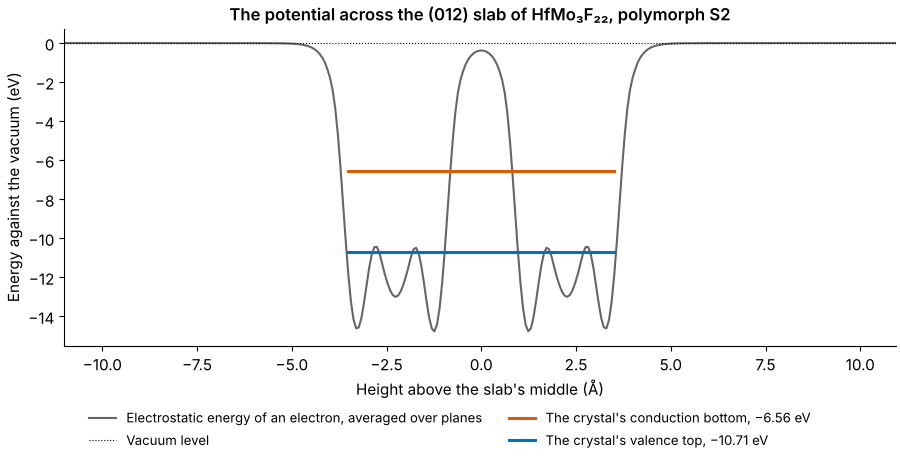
The potential across the (012) slab in r²SCAN+rVV10, with the crystal's band edges placed on it.

VASP printed the potential at each atom's core, and the levels at the k-points of the slab's highest filled one and its lowest empty one:

```
 average (electrostatic) potential at core
       1-125.3291       2-125.3249       3-126.6219       4-126.6374       5-126.7166
       6-126.7238       7-126.6205       8-126.6153       9-126.6510      10-126.6864
      11-126.6433      12-126.6567      13-126.7079      14-126.6705      15-126.6354
      16-126.6456      17-126.6974      18-126.4215      19-126.7199      20-126.4190
      21-126.6689      22-126.6848      23-126.6783      24-126.6677      25-126.4371
      26-126.7120      27-126.4388      28-126.7341      29-126.6711      30-126.6484
      31-126.7064      32-126.6731      33-126.6588      34-126.7227      35-126.6897
      36-126.6591      37-126.6736      38-126.7048      39-126.7361      40-126.7503
      41-126.6902      42-126.6742      43-125.3608      44-125.3584      45-125.3584
      46-125.3603      47-126.6753      48-126.6894      49-126.7494      50-126.7357
      51-126.7051      52-126.6742      53-126.6894      54-126.7217      55-126.6593
      56-126.6585      57-126.7063      58-126.6732      59-126.6489      60-126.6719
      61-126.7332      62-126.4387      63-126.7121      64-126.4369      65-126.6685
      66-126.6779      67-126.6841      68-126.6700      69-126.4188      70-126.7190
      71-126.4212      72-126.6973      73-126.6466      74-126.6362      75-126.7070
      76-126.6706      77-126.6564      78-126.6860      79-126.6509      80-126.6437
      81-126.6159      82-126.6207      83-126.7231      84-126.7159      85-126.6368
      86-126.6230      87-125.3248      88-125.3286      89-121.2164      90-121.2063
      91-121.2722      92-121.2884      93-121.2285      94-121.2483      95-121.2478
      96-121.2291      97-121.2872      98-121.2719      99-121.2069     100-121.2161
     101-102.4139     102-102.4137     103-102.4135     104-102.4136

 k-point     2 :       0.3333    0.0000    0.0000
  band No.  band energies     occupation 
    414      -7.2816      2.00000
    415      -7.2791      2.00000
    416      -7.2741      2.00000
    417      -3.1013      0.00000
    418      -3.0943      0.00000
    419      -3.0889      0.00000

 k-point     1 :       0.0000    0.0000    0.0000
  band No.  band energies     occupation 
    414      -7.2889      2.00000
    415      -7.2877      2.00000
    416      -7.2826      2.00000
    417      -3.1142      0.00000
    418      -3.1069      0.00000
    419      -3.0993      0.00000
```

The potential at each atom's core, in eV, is compared with that at the same site of the crystal. The atoms marked as inner give the shift between the two zeros, and the others show how far the face's influence reaches.

| Atom | Height (Å) | In the slab | In the crystal | Shift | Inner |
| --- | --- | --- | --- | --- | --- |
| F 1 | −3.55 | −125.329 | −120.462 | −4.867 |  |
| F 2 | −3.54 | −125.325 | −120.462 | −4.863 |  |
| F 4 | −3.36 | −126.637 | −121.748 | −4.889 |  |
| F 3 | −3.36 | −126.622 | −121.736 | −4.886 |  |
| F 5 | −3.35 | −126.717 | −121.823 | −4.894 |  |
| F 6 | −3.34 | −126.724 | −121.823 | −4.901 |  |
| F 8 | −3.34 | −126.615 | −121.722 | −4.893 |  |
| F 7 | −3.34 | −126.621 | −121.742 | −4.879 |  |
| F 11 | −3.32 | −126.643 | −121.743 | −4.900 |  |
| F 9 | −3.32 | −126.651 | −121.769 | −4.882 |  |
| F 10 | −3.32 | −126.686 | −121.800 | −4.886 |  |
| F 13 | −3.31 | −126.708 | −121.802 | −4.906 |  |
| F 14 | −3.31 | −126.671 | −121.766 | −4.905 |  |
| F 21 | −3.31 | −126.669 | −121.761 | −4.907 |  |
| F 16 | −3.30 | −126.646 | −121.755 | −4.891 |  |
| F 12 | −3.30 | −126.657 | −121.750 | −4.906 |  |
| F 17 | −3.29 | −126.697 | −121.814 | −4.883 |  |
| F 15 | −3.29 | −126.635 | −121.735 | −4.900 |  |
| F 22 | −3.29 | −126.685 | −121.768 | −4.917 |  |
| F 19 | −3.28 | −126.720 | −121.811 | −4.909 |  |
| F 18 | −3.28 | −126.421 | −121.538 | −4.883 |  |
| F 20 | −3.28 | −126.419 | −121.536 | −4.883 |  |
| Mo 89 | −2.28 | −121.216 | −116.310 | −4.906 |  |
| Mo 90 | −2.27 | −121.206 | −116.297 | −4.909 |  |
| Hf 101 | −2.26 | −102.414 | −97.521 | −4.893 |  |
| Mo 91 | −2.26 | −121.272 | −116.368 | −4.904 |  |
| Hf 102 | −2.26 | −102.414 | −97.522 | −4.892 |  |
| Mo 92 | −2.26 | −121.288 | −116.368 | −4.920 |  |
| Mo 93 | −2.25 | −121.228 | −116.297 | −4.932 |  |
| Mo 94 | −2.24 | −121.248 | −116.311 | −4.938 |  |
| F 23 | −1.26 | −126.678 | −121.769 | −4.909 | yes |
| F 24 | −1.24 | −126.668 | −121.760 | −4.907 | yes |
| F 25 | −1.24 | −126.437 | −121.535 | −4.902 | yes |
| F 26 | −1.24 | −126.712 | −121.811 | −4.901 | yes |
| F 27 | −1.23 | −126.439 | −121.539 | −4.900 | yes |
| F 28 | −1.23 | −126.734 | −121.813 | −4.921 | yes |
| F 29 | −1.22 | −126.671 | −121.754 | −4.917 | yes |
| F 30 | −1.22 | −126.648 | −121.734 | −4.915 | yes |
| F 32 | −1.21 | −126.673 | −121.763 | −4.910 | yes |
| F 31 | −1.21 | −126.706 | −121.801 | −4.906 | yes |
| F 33 | −1.21 | −126.659 | −121.749 | −4.910 | yes |
| F 34 | −1.21 | −126.723 | −121.800 | −4.923 | yes |
| F 36 | −1.20 | −126.659 | −121.743 | −4.916 | yes |
| F 35 | −1.20 | −126.690 | −121.769 | −4.921 | yes |
| F 37 | −1.19 | −126.674 | −121.720 | −4.953 | yes |
| F 38 | −1.18 | −126.705 | −121.743 | −4.961 | yes |
| F 39 | −1.18 | −126.736 | −121.821 | −4.915 | yes |
| F 40 | −1.18 | −126.750 | −121.825 | −4.925 | yes |
| F 41 | −1.17 | −126.690 | −121.746 | −4.944 | yes |
| F 42 | −1.16 | −126.674 | −121.737 | −4.937 | yes |
| F 43 | −1.02 | −125.361 | −120.461 | −4.900 | yes |
| F 44 | −1.01 | −125.358 | −120.463 | −4.895 | yes |
| F 45 | 1.01 | −125.358 | −120.462 | −4.897 | yes |
| F 46 | 1.02 | −125.360 | −120.462 | −4.898 | yes |
| F 47 | 1.17 | −126.675 | −121.736 | −4.939 | yes |
| F 48 | 1.17 | −126.689 | −121.748 | −4.941 | yes |
| F 49 | 1.18 | −126.749 | −121.823 | −4.926 | yes |
| F 50 | 1.18 | −126.736 | −121.823 | −4.913 | yes |
| F 51 | 1.18 | −126.705 | −121.742 | −4.963 | yes |
| F 52 | 1.19 | −126.674 | −121.722 | −4.952 | yes |
| F 53 | 1.20 | −126.689 | −121.769 | −4.920 | yes |
| F 55 | 1.21 | −126.659 | −121.743 | −4.916 | yes |
| F 54 | 1.21 | −126.722 | −121.800 | −4.921 | yes |
| F 56 | 1.21 | −126.659 | −121.750 | −4.908 | yes |
| F 57 | 1.22 | −126.706 | −121.802 | −4.904 | yes |
| F 58 | 1.22 | −126.673 | −121.766 | −4.907 | yes |
| F 59 | 1.22 | −126.649 | −121.735 | −4.914 | yes |
| F 60 | 1.22 | −126.672 | −121.755 | −4.917 | yes |
| F 61 | 1.23 | −126.733 | −121.814 | −4.919 | yes |
| F 62 | 1.24 | −126.439 | −121.538 | −4.900 | yes |
| F 63 | 1.24 | −126.712 | −121.811 | −4.901 | yes |
| F 64 | 1.24 | −126.437 | −121.536 | −4.901 | yes |
| F 65 | 1.24 | −126.668 | −121.761 | −4.907 | yes |
| F 66 | 1.26 | −126.678 | −121.768 | −4.910 | yes |
| Mo 95 | 2.24 | −121.248 | −116.310 | −4.937 |  |
| Mo 96 | 2.25 | −121.229 | −116.297 | −4.932 |  |
| Mo 97 | 2.26 | −121.287 | −116.368 | −4.919 |  |
| Hf 103 | 2.26 | −102.413 | −97.521 | −4.893 |  |
| Mo 98 | 2.26 | −121.272 | −116.368 | −4.904 |  |
| Hf 104 | 2.26 | −102.414 | −97.522 | −4.892 |  |
| Mo 99 | 2.27 | −121.207 | −116.297 | −4.910 |  |
| Mo 100 | 2.28 | −121.216 | −116.311 | −4.906 |  |
| F 69 | 3.28 | −126.419 | −121.535 | −4.883 |  |
| F 71 | 3.29 | −126.421 | −121.539 | −4.882 |  |
| F 70 | 3.29 | −126.719 | −121.811 | −4.908 |  |
| F 67 | 3.29 | −126.684 | −121.769 | −4.915 |  |
| F 74 | 3.29 | −126.636 | −121.734 | −4.903 |  |
| F 72 | 3.29 | −126.697 | −121.813 | −4.885 |  |
| F 77 | 3.30 | −126.656 | −121.749 | −4.908 |  |
| F 73 | 3.30 | −126.647 | −121.754 | −4.892 |  |
| F 68 | 3.31 | −126.670 | −121.760 | −4.910 |  |
| F 76 | 3.31 | −126.671 | −121.763 | −4.907 |  |
| F 75 | 3.31 | −126.707 | −121.801 | −4.906 |  |
| F 78 | 3.32 | −126.686 | −121.800 | −4.886 |  |
| F 79 | 3.32 | −126.651 | −121.769 | −4.882 |  |
| F 80 | 3.32 | −126.644 | −121.743 | −4.900 |  |
| F 82 | 3.34 | −126.621 | −121.743 | −4.877 |  |
| F 81 | 3.34 | −126.616 | −121.720 | −4.895 |  |
| F 83 | 3.34 | −126.723 | −121.821 | −4.902 |  |
| F 84 | 3.35 | −126.716 | −121.825 | −4.891 |  |
| F 86 | 3.36 | −126.623 | −121.737 | −4.886 |  |
| F 85 | 3.36 | −126.637 | −121.746 | −4.891 |  |
| F 87 | 3.54 | −125.325 | −120.461 | −4.864 |  |
| F 88 | 3.55 | −125.329 | −120.463 | −4.865 |  |

The 44 inner atoms' mean shift is −4.917 eV, with a scatter of 0.017.

So the crystal's valence top lies at −2.368 + (−4.917) = −7.285 eV on the slab's zero. The ionisation energy is 3.429 − (−7.285) = 10.714 eV. The electron affinity is that less the gap, 10.714 − 4.150 = 6.564 eV.

At each point of the relaxation the driver returned the mean vacuum level and the held cores' mean potential, in eV.

| Point | Vacuum | Cores | Difference |
| --- | --- | --- | --- |
| 1 | 3.431 | −126.551 | 129.982 |
| 2 | 3.429 | −126.547 | 129.976 |

For both energies the error in eV is 0.017 for the inner cores' scatter, 0.006 for the last step of the relaxation and 0.009 for the mesh, which combine as √(0.017² + 0.006² + 0.009²) = 0.020, with the mesh's taken from (0 1 −1). The slab's highest filled level lies 0.01 eV above the crystal's valence top. Within the atoms' spheres it is 99% F p, with 57% on the 96% of the atoms that lie within 2.5 Å of the outermost. The slab's lowest empty level lies 0.02 eV above the crystal's conduction bottom. Within the atoms' spheres it is 73% Mo d and 26% F p, with 100% on the 96% of the atoms that lie within 2.5 Å of the outermost.

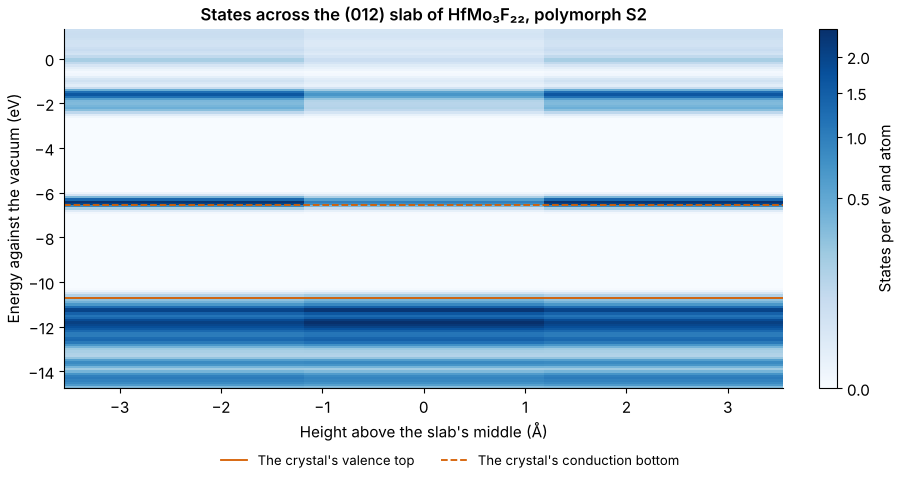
The density of states in slices across the (012) slab in r²SCAN+rVV10, counting only what lies within the atoms' spheres, with each atom shared between its two nearest slices. It comes from a 3×1×1 mesh with each level broadened by a Gaussian of 0.1 eV, so edges are blurred and a wide band can show false dips. The colour scale is stretched at its low end, so that faint states show.

These are the states per eV and atom near the edges, by slices of height in Å, for the upper half of the slab. Energies are in eV from the crystal's valence top.

| Energy | −1.2 to 1.2 | 1.2 to 3.5 |
| --- | --- | --- |
| −2.39 | 0.173 | 0.167 |
| −2.19 | 0.426 | 0.391 |
| −1.99 | 1.172 | 1.068 |
| −1.79 | 1.385 | 1.261 |
| −1.59 | 1.131 | 1.045 |
| −1.39 | 1.731 | 1.580 |
| −1.19 | 2.259 | 1.954 |
| −0.99 | 2.171 | 1.845 |
| −0.79 | 1.289 | 1.138 |
| −0.59 | 2.298 | 2.001 |
| −0.39 | 1.467 | 1.233 |
| −0.19 | 0.543 | 0.404 |
| 0.01 | 0.354 | 0.257 |
| 0.21 | 0.038 | 0.028 |
| 0.41 | 0.000 | 0.000 |
| 0.61 | 0.000 | 0.000 |
| 0.81 | 0.000 | 0.000 |
| 2.81 | 0.000 | 0.000 |
| 3.01 | 0.000 | 0.000 |
| 3.21 | 0.000 | 0.000 |
| 3.41 | 0.000 | 0.000 |
| 3.61 | 0.000 | 0.000 |
| 3.81 | 0.000 | 0.000 |
| 4.01 | 0.065 | 0.161 |
| 4.21 | 0.827 | 1.997 |
| 4.41 | 0.573 | 1.343 |
| 4.61 | 0.018 | 0.041 |
| 4.81 | 0.000 | 0.000 |
| 5.01 | 0.000 | 0.000 |
| 5.21 | 0.000 | 0.000 |
| 5.41 | 0.000 | 0.000 |
| 5.61 | 0.000 | 0.000 |
| 5.81 | 0.000 | 0.000 |
| 6.01 | 0.000 | 0.000 |
| 6.21 | 0.000 | 0.000 |
| 6.41 | 0.000 | 0.000 |
| 6.61 | 0.000 | 0.000 |

### The (010) face

The slab has 52 atoms in 1 repeat of the crystal, and as cut is 12.6 Å thick. No thicker one was run in DFT.

This is VASP's electrostatic energy of an electron, averaged over planes, on the slab's own zero. Each pair is a height above the slab's middle in Å and the energy in eV.

```
−13.29 3.406; −12.79 3.406; −12.29 3.406; −11.79 3.406; −11.29 3.406; −10.79 3.406; −10.29 3.406; −9.79 3.405; −9.29 3.405; −8.79 3.405; −8.29 3.404; −7.79 3.398; −7.29 3.352; −6.79 2.898; −6.29 1.701; −5.79 1.425; −5.29 −2.786; −4.79 −3.912; −4.29 −5.771; −3.79 −5.442; −3.29 −5.068; −2.79 −2.873; −2.29 −2.902; −1.79 −5.105; −1.29 −6.917; −0.79 −6.314; −0.29 −4.302; 0.21 −4.367; 0.71 −5.760; 1.21 −7.192; 1.71 −5.408; 2.21 −3.361; 2.71 −2.548; 3.21 −4.948; 3.71 −5.444; 4.21 −5.881; 4.71 −4.405; 5.21 −3.097; 5.71 0.879; 6.21 1.710; 6.71 2.670; 7.21 3.335; 7.71 3.400; 8.21 3.408; 8.71 3.409; 9.21 3.409; 9.71 3.410; 10.21 3.410; 10.71 3.410; 11.21 3.410; 11.71 3.410; 12.21 3.410; 12.71 3.410; 13.21 3.410
```

The vacuum level, read 1.5 Å from the cell's edge, is 3.408 eV. It changes by 0.002 eV over the next 0.7 Å inward.

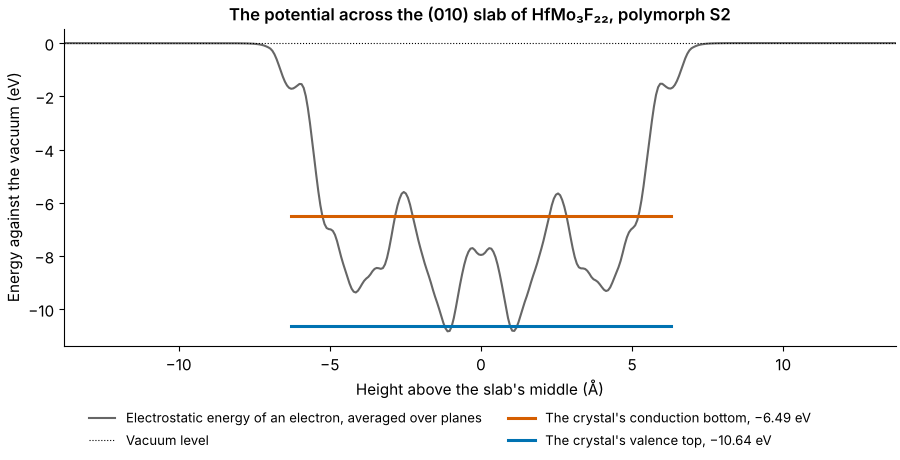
The potential across the (010) slab in r²SCAN+rVV10, with the crystal's band edges placed on it.

VASP printed the potential at each atom's core, and the levels at the k-points of the slab's highest filled one and its lowest empty one:

```
 average (electrostatic) potential at core
       1-126.5523       2-126.5787       3-126.6419       4-126.6034       5-126.5307
       6-126.6657       7-126.5988       8-126.6909       9-126.6585      10-126.5771
      11-126.6648      12-126.5965      13-125.3277      14-126.6160      15-126.6789
      16-126.6003      17-126.5919      18-126.4061      19-126.6025      20-125.3307
      21-126.4065      22-126.6205      23-126.6201      24-126.4062      25-125.3310
      26-126.6034      27-126.4076      28-126.5926      29-126.5989      30-126.6787
      31-126.6136      32-125.3292      33-126.6633      34-126.5956      35-126.5731
      36-126.6589      37-126.6816      38-126.5903      39-126.6577      40-126.5305
      41-126.6009      42-126.6312      43-126.5797      44-126.5468      45-121.1510
      46-121.2396      47-121.1581      48-121.1569      49-121.2356      50-121.1479
      51-102.3957      52-102.3953

 k-point     2 :       0.3333    0.0000    0.0000
  band No.  band energies     occupation 
    206      -7.4563      2.00000
    207      -7.2479      2.00000
    208      -7.2427      2.00000
    209      -3.0298      0.00000
    210      -3.0247      0.00000
    211      -3.0199      0.00000

 k-point     1 :       0.0000    0.0000    0.0000
  band No.  band energies     occupation 
    206      -7.5113      2.00000
    207      -7.2526      2.00000
    208      -7.2500      2.00000
    209      -3.0439      0.00000
    210      -3.0370      0.00000
    211      -3.0262      0.00000
```

The potential at each atom's core, in eV, is compared with that at the same site of the crystal. The atoms marked as inner give the shift between the two zeros, and the others show how far the face's influence reaches.

| Atom | Height (Å) | In the slab | In the crystal | Shift | Inner |
| --- | --- | --- | --- | --- | --- |
| F 1 | −6.34 | −126.552 | −121.748 | −4.804 |  |
| F 2 | −5.36 | −126.579 | −121.769 | −4.810 |  |
| F 3 | −5.32 | −126.642 | −121.823 | −4.819 |  |
| F 4 | −5.02 | −126.603 | −121.769 | −4.834 |  |
| Mo 45 | −4.68 | −121.151 | −116.310 | −4.841 |  |
| F 6 | −4.42 | −126.666 | −121.802 | −4.864 |  |
| F 5 | −4.39 | −126.531 | −121.742 | −4.789 |  |
| F 7 | −3.97 | −126.599 | −121.749 | −4.850 |  |
| F 8 | −3.85 | −126.691 | −121.825 | −4.866 |  |
| Mo 46 | −3.66 | −121.240 | −116.368 | −4.871 |  |
| F 9 | −3.41 | −126.659 | −121.811 | −4.848 |  |
| F 10 | −3.22 | −126.577 | −121.722 | −4.855 |  |
| F 12 | −3.01 | −126.597 | −121.763 | −4.833 |  |
| F 11 | −2.97 | −126.665 | −121.800 | −4.865 |  |
| F 13 | −2.53 | −125.328 | −120.462 | −4.866 |  |
| F 14 | −2.25 | −126.616 | −121.755 | −4.861 | yes |
| F 15 | −1.99 | −126.679 | −121.813 | −4.866 | yes |
| F 16 | −1.76 | −126.600 | −121.743 | −4.857 | yes |
| Mo 47 | −1.55 | −121.158 | −116.297 | −4.861 | yes |
| F 17 | −1.36 | −126.592 | −121.736 | −4.856 | yes |
| F 18 | −1.12 | −126.406 | −121.538 | −4.868 | yes |
| Hf 51 | −0.85 | −102.396 | −97.521 | −4.875 | yes |
| F 19 | −0.84 | −126.603 | −121.734 | −4.869 | yes |
| F 20 | −0.84 | −125.331 | −120.461 | −4.869 | yes |
| F 21 | −0.28 | −126.406 | −121.536 | −4.870 | yes |
| F 22 | −0.13 | −126.621 | −121.761 | −4.859 | yes |
| F 23 | 0.13 | −126.620 | −121.760 | −4.860 | yes |
| F 24 | 0.28 | −126.406 | −121.535 | −4.871 | yes |
| F 25 | 0.83 | −125.331 | −120.462 | −4.869 | yes |
| F 26 | 0.84 | −126.603 | −121.735 | −4.868 | yes |
| Hf 52 | 0.84 | −102.395 | −97.522 | −4.874 | yes |
| F 27 | 1.11 | −126.408 | −121.539 | −4.868 | yes |
| F 28 | 1.36 | −126.593 | −121.737 | −4.855 | yes |
| Mo 48 | 1.55 | −121.157 | −116.297 | −4.860 | yes |
| F 29 | 1.76 | −126.599 | −121.743 | −4.856 | yes |
| F 30 | 1.99 | −126.679 | −121.814 | −4.864 | yes |
| F 31 | 2.26 | −126.614 | −121.754 | −4.859 | yes |
| F 32 | 2.53 | −125.329 | −120.463 | −4.866 |  |
| F 33 | 2.96 | −126.663 | −121.800 | −4.863 |  |
| F 34 | 3.00 | −126.596 | −121.766 | −4.830 |  |
| F 35 | 3.23 | −126.573 | −121.720 | −4.853 |  |
| F 36 | 3.42 | −126.659 | −121.811 | −4.848 |  |
| Mo 49 | 3.65 | −121.236 | −116.368 | −4.868 |  |
| F 37 | 3.84 | −126.682 | −121.823 | −4.859 |  |
| F 38 | 3.95 | −126.590 | −121.750 | −4.840 |  |
| F 40 | 4.41 | −126.531 | −121.743 | −4.787 |  |
| F 39 | 4.42 | −126.658 | −121.801 | −4.857 |  |
| Mo 50 | 4.67 | −121.148 | −116.311 | −4.837 |  |
| F 41 | 4.98 | −126.601 | −121.768 | −4.833 |  |
| F 42 | 5.32 | −126.631 | −121.821 | −4.810 |  |
| F 43 | 5.36 | −126.580 | −121.769 | −4.811 |  |
| F 44 | 6.33 | −126.547 | −121.746 | −4.801 |  |

The 22 inner atoms' mean shift is −4.864 eV, with a scatter of 0.006.

So the crystal's valence top lies at −2.368 + (−4.864) = −7.232 eV on the slab's zero. The ionisation energy is 3.408 − (−7.232) = 10.640 eV. The electron affinity is that less the gap, 10.640 − 4.150 = 6.490 eV.

At each point of the relaxation the driver returned the mean vacuum level and the held cores' mean potential, in eV.

| Point | Vacuum | Cores | Difference |
| --- | --- | --- | --- |
| 1 | 3.410 | −123.766 | 127.176 |
| 2 | 3.408 | −123.764 | 127.172 |

For both energies the error in eV is 0.006 for the inner cores' scatter, 0.004 for the last step of the relaxation and 0.009 for the mesh, which combine as √(0.006² + 0.004² + 0.009²) = 0.012, with the mesh's taken from (0 1 −1). The slab's highest filled level lies 0.01 eV below the crystal's valence top. Within the atoms' spheres it is 99% F p, with 3% on the 35% of the atoms that lie within 2.5 Å of the outermost. The slab's lowest empty level lies 0.04 eV above the crystal's conduction bottom. Within the atoms' spheres it is 72% Mo d and 27% F p, with 15% on the 35% of the atoms that lie within 2.5 Å of the outermost.

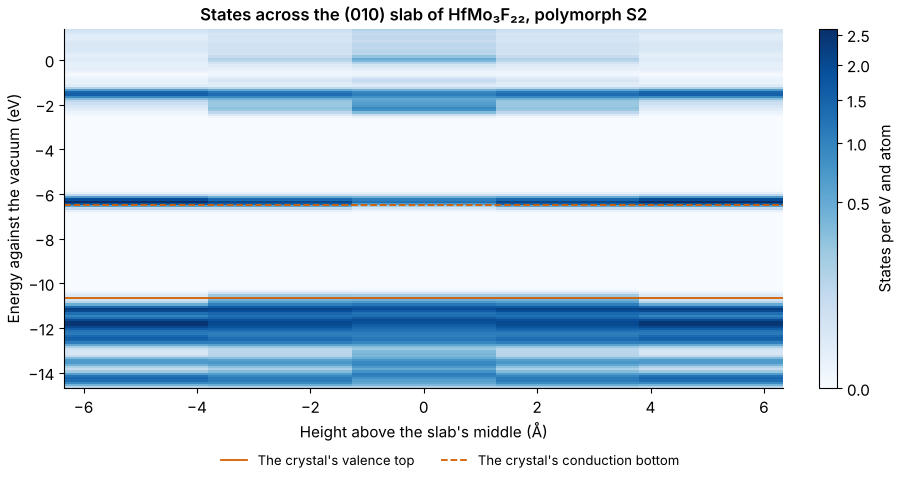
The density of states in slices across the (010) slab in r²SCAN+rVV10, counting only what lies within the atoms' spheres, with each atom shared between its two nearest slices. It comes from a 3×1×1 mesh with each level broadened by a Gaussian of 0.1 eV, so edges are blurred and a wide band can show false dips. The colour scale is stretched at its low end, so that faint states show.

These are the states per eV and atom near the edges, by slices of height in Å, for the upper half of the slab. Energies are in eV from the crystal's valence top.

| Energy | −1.3 to 1.3 | 1.3 to 3.8 | 3.8 to 6.3 |
| --- | --- | --- | --- |
| −2.41 | 0.350 | 0.117 | 0.027 |
| −2.21 | 0.320 | 0.252 | 0.177 |
| −2.01 | 0.940 | 1.059 | 1.053 |
| −1.81 | 1.154 | 1.316 | 1.581 |
| −1.61 | 1.081 | 1.066 | 1.130 |
| −1.41 | 1.335 | 1.535 | 1.603 |
| −1.21 | 1.644 | 1.974 | 2.423 |
| −1.01 | 1.972 | 1.874 | 1.989 |
| −0.81 | 1.314 | 1.269 | 1.000 |
| −0.61 | 1.608 | 1.891 | 1.973 |
| −0.41 | 1.671 | 1.676 | 1.446 |
| −0.21 | 0.713 | 0.637 | 0.128 |
| −0.01 | 0.400 | 0.406 | 0.033 |
| 0.19 | 0.045 | 0.046 | 0.004 |
| 0.39 | 0.000 | 0.000 | 0.000 |
| 0.59 | 0.000 | 0.000 | 0.000 |
| 0.79 | 0.000 | 0.000 | 0.000 |
| 0.99 | 0.000 | 0.000 | 0.000 |
| 2.79 | 0.000 | 0.000 | 0.000 |
| 2.99 | 0.000 | 0.000 | 0.000 |
| 3.19 | 0.000 | 0.000 | 0.000 |
| 3.39 | 0.000 | 0.000 | 0.000 |
| 3.59 | 0.000 | 0.000 | 0.000 |
| 3.79 | 0.000 | 0.000 | 0.000 |
| 3.99 | 0.026 | 0.086 | 0.085 |
| 4.19 | 0.726 | 1.544 | 1.738 |
| 4.39 | 1.049 | 1.426 | 1.969 |
| 4.59 | 0.065 | 0.075 | 0.107 |
| 4.79 | 0.000 | 0.000 | 0.000 |
| 4.99 | 0.000 | 0.000 | 0.000 |
| 5.19 | 0.000 | 0.000 | 0.000 |
| 5.39 | 0.000 | 0.000 | 0.000 |
| 5.59 | 0.000 | 0.000 | 0.000 |
| 5.79 | 0.000 | 0.000 | 0.000 |
| 5.99 | 0.000 | 0.000 | 0.000 |
| 6.19 | 0.000 | 0.000 | 0.000 |
| 6.39 | 0.000 | 0.000 | 0.000 |
| 6.59 | 0.000 | 0.000 | 0.000 |

### The (0 1 −1) face

The slab has 52 atoms in 1 repeat of the crystal, and as cut is 11.2 Å thick. No thicker one was run in DFT.

This is VASP's electrostatic energy of an electron, averaged over planes, on the slab's own zero. Each pair is a height above the slab's middle in Å and the energy in eV.

```
−12.60 3.269; −12.10 3.269; −11.60 3.269; −11.10 3.269; −10.60 3.269; −10.10 3.269; −9.60 3.268; −9.10 3.268; −8.60 3.267; −8.10 3.267; −7.60 3.265; −7.10 3.260; −6.60 3.226; −6.10 2.934; −5.60 1.021; −5.10 0.828; −4.60 −0.406; −4.10 −3.759; −3.60 −4.164; −3.10 −4.424; −2.60 −6.196; −2.10 −6.933; −1.60 −5.301; −1.10 −4.580; −0.60 −5.492; −0.10 −7.048; 0.40 −5.901; 0.90 −4.324; 1.40 −4.274; 1.90 −3.941; 2.40 −3.547; 2.90 −3.980; 3.40 −5.314; 3.90 −7.177; 4.40 −4.907; 4.90 −2.163; 5.40 −0.772; 5.90 1.815; 6.40 3.006; 6.90 3.141; 7.40 3.157; 7.90 3.160; 8.40 3.161; 8.90 3.161; 9.40 3.162; 9.90 3.162; 10.40 3.162; 10.90 3.162; 11.40 3.162; 11.90 3.162; 12.40 3.163
```

The vacuum level, read 1.5 Å from the cell's edge, is 3.269 eV below the slab and 3.162 above it. It changes by 0.000 eV over the next 0.7 Å inward.

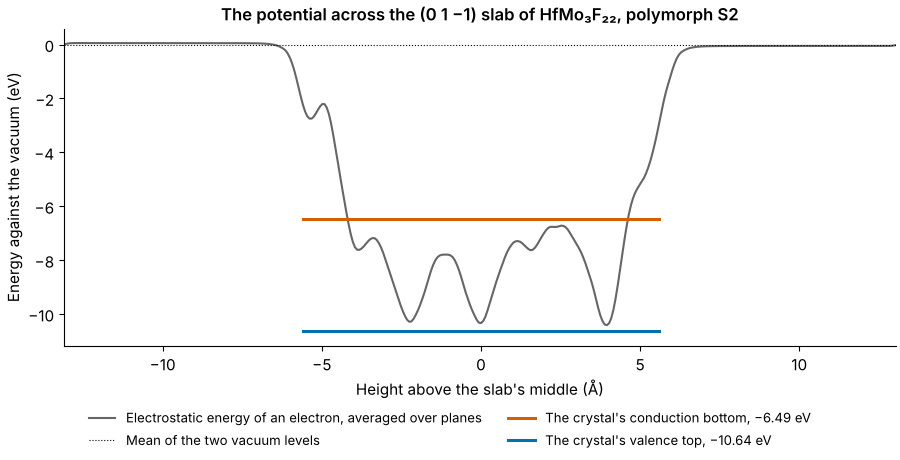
The potential across the (0 1 −1) slab in r²SCAN+rVV10, with the crystal's band edges placed on it.

VASP printed the potential at each atom's core, and the levels at the k-points of the slab's highest filled one and its lowest empty one:

```
 average (electrostatic) potential at core
       1-126.7698       2-126.8102       3-126.8129       4-126.7742       5-126.7849
       6-125.5152       7-126.7859       8-125.5143       9-126.7522      10-126.8052
      11-126.7753      12-126.8169      13-126.6382      14-126.7922      15-126.6352
      16-126.7789      17-126.8141      18-126.6314      19-126.7617      20-126.6128
      21-126.8075      22-126.7991      23-126.8129      24-126.7630      25-125.5458
      26-126.7845      27-125.5471      28-126.8096      29-126.7887      30-126.8120
      31-126.9202      32-126.8158      33-126.8881      34-126.8028      35-126.8102
      36-126.7530      37-126.8867      38-126.8139      39-126.8838      40-126.8157
      41-126.9101      42-126.7968      43-126.8787      44-126.7882      45-121.3588
      46-121.3448      47-121.3568      48-121.3507      49-121.4662      50-121.3783
      51-102.5976      52-102.6138

 k-point     1 :       0.0000    0.0000    0.0000
  band No.  band energies     occupation 
    206      -7.7261      2.00000
    207      -7.4721      2.00000
    208      -7.4493      2.00000
    209      -3.2622      0.00000
    210      -3.2470      0.00000
    211      -3.2071      0.00000
```

The potential at each atom's core, in eV, is compared with that at the same site of the crystal. The atoms marked as inner give the shift between the two zeros, and the others show how far the face's influence reaches.

| Atom | Height (Å) | In the slab | In the crystal | Shift | Inner |
| --- | --- | --- | --- | --- | --- |
| F 1 | −5.53 | −126.770 | −121.737 | −5.032 |  |
| F 2 | −5.29 | −126.810 | −121.761 | −5.049 |  |
| F 3 | −4.31 | −126.813 | −121.754 | −5.059 |  |
| Mo 45 | −4.14 | −121.359 | −116.297 | −5.062 |  |
| F 4 | −3.95 | −126.774 | −121.735 | −5.039 |  |
| F 5 | −3.77 | −126.785 | −121.769 | −5.016 |  |
| F 6 | −3.67 | −125.515 | −120.461 | −5.054 |  |
| F 7 | −3.27 | −126.786 | −121.748 | −5.037 |  |
| F 8 | −3.19 | −125.514 | −120.462 | −5.053 |  |
| F 9 | −3.01 | −126.752 | −121.720 | −5.032 |  |
| F 10 | −2.69 | −126.805 | −121.743 | −5.062 |  |
| F 11 | −2.46 | −126.775 | −121.749 | −5.026 |  |
| Hf 51 | −2.26 | −102.598 | −97.521 | −5.077 |  |
| Mo 46 | −2.26 | −121.345 | −116.310 | −5.034 |  |
| F 12 | −2.04 | −126.817 | −121.769 | −5.048 | yes |
| F 13 | −1.90 | −126.638 | −121.535 | −5.103 | yes |
| F 14 | −1.49 | −126.792 | −121.743 | −5.049 | yes |
| F 15 | −1.48 | −126.635 | −121.538 | −5.097 | yes |
| F 16 | −1.22 | −126.779 | −121.763 | −5.016 | yes |
| F 17 | −1.04 | −126.814 | −121.766 | −5.048 | yes |
| F 18 | −0.78 | −126.631 | −121.539 | −5.092 | yes |
| F 19 | −0.77 | −126.762 | −121.742 | −5.020 | yes |
| F 20 | −0.36 | −126.613 | −121.536 | −5.077 | yes |
| F 21 | −0.21 | −126.808 | −121.769 | −5.039 | yes |
| Mo 47 | 0.00 | −121.357 | −116.311 | −5.046 | yes |
| Hf 52 | 0.00 | −102.614 | −97.522 | −5.092 | yes |
| F 22 | 0.20 | −126.799 | −121.750 | −5.049 | yes |
| F 23 | 0.41 | −126.813 | −121.743 | −5.070 | yes |
| F 24 | 0.83 | −126.763 | −121.722 | −5.041 | yes |
| F 25 | 0.87 | −125.546 | −120.463 | −5.082 | yes |
| F 26 | 1.03 | −126.784 | −121.746 | −5.039 | yes |
| F 27 | 1.38 | −125.547 | −120.462 | −5.085 | yes |
| F 28 | 1.52 | −126.810 | −121.768 | −5.041 | yes |
| F 29 | 1.65 | −126.789 | −121.734 | −5.055 | yes |
| Mo 48 | 1.89 | −121.351 | −116.297 | −5.054 | yes |
| F 30 | 2.10 | −126.812 | −121.755 | −5.057 |  |
| F 31 | 2.32 | −126.920 | −121.811 | −5.109 |  |
| F 32 | 2.68 | −126.816 | −121.825 | −4.990 |  |
| F 33 | 2.69 | −126.888 | −121.814 | −5.074 |  |
| F 34 | 2.99 | −126.803 | −121.760 | −5.043 |  |
| F 35 | 3.13 | −126.810 | −121.823 | −4.987 |  |
| F 36 | 3.34 | −126.753 | −121.736 | −5.017 |  |
| F 37 | 3.61 | −126.887 | −121.801 | −5.086 |  |
| Mo 49 | 3.80 | −121.466 | −116.368 | −5.098 |  |
| F 38 | 3.93 | −126.814 | −121.800 | −5.014 |  |
| F 39 | 4.07 | −126.884 | −121.800 | −5.084 |  |
| Mo 50 | 4.17 | −121.378 | −116.368 | −5.010 |  |
| F 40 | 4.43 | −126.816 | −121.802 | −5.014 |  |
| F 41 | 4.85 | −126.910 | −121.821 | −5.089 |  |
| F 42 | 5.20 | −126.797 | −121.813 | −4.984 |  |
| F 43 | 5.24 | −126.879 | −121.823 | −5.056 |  |
| F 44 | 5.65 | −126.788 | −121.811 | −4.978 |  |

The 21 inner atoms' mean shift is −5.059 eV, with a scatter of 0.025 about a slope that, if it went on, would drop 0.01 eV from the middle to a side.

So the crystal's valence top lies at −2.368 + (−5.059) = −7.427 eV on the slab's zero. The ionisation energy is 3.216 − (−7.427) = 10.642 eV, as the mean of 10.70 below and 10.59 above. The electron affinity is that less the gap, 10.642 − 4.150 = 6.492 eV.

To test the mesh, the slab's starting geometry is run on 3×1×1 and on 4×2×1. The cores' potentials and the planar averages, on each in turn:

```
 average (electrostatic) potential at core
       1-126.7413       2-126.7672       3-126.7838       4-126.7876       5-126.7662
       6-125.5121       7-126.7518       8-125.5238       9-126.7664      10-126.8137
      11-126.7965      12-126.8078      13-126.6405      14-126.7869      15-126.6463
      16-126.8093      17-126.8129      18-126.6164      19-126.7631      20-126.6250
      21-126.8074      22-126.7978      23-126.8088      24-126.7657      25-125.5502
      26-126.7796      27-125.5544      28-126.8050      29-126.8268      30-126.7946
      31-126.9258      32-126.8427      33-126.9212      34-126.8246      35-126.8178
      36-126.7951      37-126.9034      38-126.8410      39-126.8958      40-126.8327
      41-126.9106      42-126.8139      43-126.8735      44-126.7958      45-121.3506
      46-121.3520      47-121.3549      48-121.3645      49-121.4770      50-121.4032
      51-102.6403      52-102.6177

−11.60 3.292; −10.10 3.291; −8.60 3.290; −7.10 3.282; −5.60 1.010; −4.10 −3.920; −2.60 −6.108; −1.10 −4.580; 0.40 −5.902; 1.90 −3.940; 3.40 −5.221; 4.90 −2.290; 6.40 2.967; 7.90 3.146; 9.40 3.149; 10.90 3.151

 average (electrostatic) potential at core
       1-126.7428       2-126.7673       3-126.7865       4-126.7886       5-126.7706
       6-125.5014       7-126.7583       8-125.5139       9-126.7705      10-126.8161
      11-126.8014      12-126.8152      13-126.6329      14-126.8022      15-126.6387
      16-126.8148      17-126.8268      18-126.6117      19-126.7710      20-126.6194
      21-126.8236      22-126.8129      23-126.8167      24-126.7759      25-125.5501
      26-126.7961      27-125.5525      28-126.8207      29-126.8349      30-126.8046
      31-126.9295      32-126.8582      33-126.9239      34-126.8324      35-126.8326
      36-126.8045      37-126.9076      38-126.8559      39-126.8986      40-126.8471
      41-126.9146      42-126.8276      43-126.8761      44-126.8093      45-121.3533
      46-121.3589      47-121.3713      48-121.3743      49-121.4813      50-121.4186
      51-102.6313      52-102.6146

−11.60 3.296; −10.10 3.296; −8.60 3.297; −7.10 3.290; −5.60 1.016; −4.10 −3.918; −2.60 −6.109; −1.10 −4.585; 0.40 −5.909; 1.90 −3.948; 3.40 −5.228; 4.90 −2.295; 6.40 2.965; 7.90 3.147; 9.40 3.150; 10.90 3.150
```

The vacuum level less the inner cores' mean is 3.221 − (−124.978) = 128.199 eV on the first, and 3.223 − (−124.985) = 128.208 on the second.

At each point of the relaxation the driver returned the mean vacuum level and the held cores' mean potential, in eV.

| Point | Vacuum | Cores | Difference |
| --- | --- | --- | --- |
| 1 | 3.221 | −124.978 | 128.199 |
| 2 | 3.216 | −124.974 | 128.190 |

For both energies the error in eV is 0.025 for the inner cores' scatter, 0.011 for the field inside, 0.009 for the last step of the relaxation and 0.009 for the mesh, which combine as √(0.025² + 0.011² + 0.009² + 0.009²) = 0.030. The slab's highest filled level lies 0.02 eV below the crystal's valence top. Within the atoms' spheres it is 99% F p, with 90% on the 38% of the atoms that lie within 2.5 Å of the outermost. The slab's lowest empty level lies 0.01 eV above the crystal's conduction bottom. Within the atoms' spheres it is 72% Mo d and 27% F p, with 88% on the 38% of the atoms that lie within 2.5 Å of the outermost.

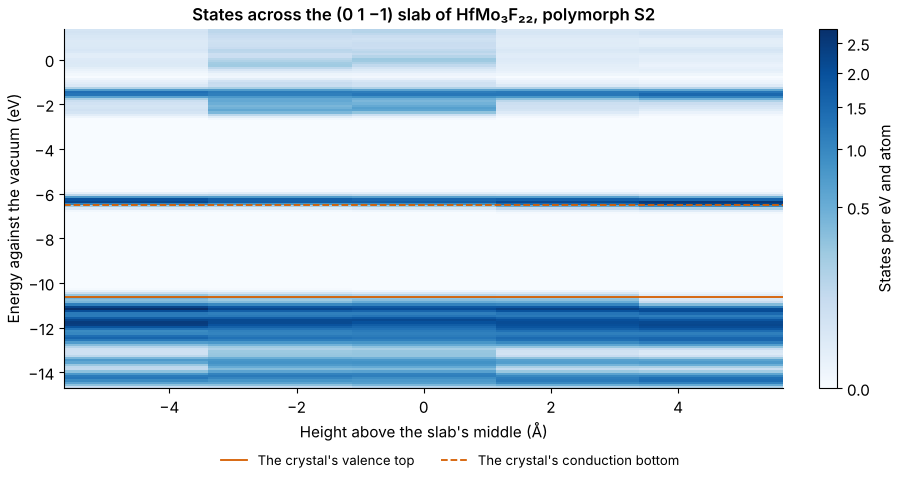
The density of states in slices across the (0 1 −1) slab in r²SCAN+rVV10, counting only what lies within the atoms' spheres, with each atom shared between its two nearest slices. It comes from a 3×1×1 mesh with each level broadened by a Gaussian of 0.1 eV, so edges are blurred and a wide band can show false dips. The colour scale is stretched at its low end, so that faint states show.

These are the states per eV and atom near the edges, by slices of height in Å. Energies are in eV from the crystal's valence top.

| Energy | −5.7 to −3.4 | −3.4 to −1.1 | −1.1 to 1.1 | 1.1 to 3.4 | 3.4 to 5.7 |
| --- | --- | --- | --- | --- | --- |
| −2.42 | 0.051 | 0.251 | 0.265 | 0.049 | 0.025 |
| −2.22 | 0.144 | 0.235 | 0.305 | 0.276 | 0.298 |
| −2.02 | 0.707 | 0.755 | 0.801 | 0.980 | 1.145 |
| −1.82 | 1.559 | 1.319 | 1.253 | 1.459 | 1.551 |
| −1.62 | 1.000 | 1.042 | 1.104 | 1.130 | 1.118 |
| −1.42 | 1.321 | 1.306 | 1.329 | 1.664 | 1.828 |
| −1.22 | 2.394 | 1.934 | 1.702 | 2.019 | 2.203 |
| −1.02 | 2.195 | 2.136 | 2.146 | 1.993 | 1.872 |
| −0.82 | 1.196 | 1.203 | 1.277 | 1.202 | 1.138 |
| −0.62 | 2.037 | 1.668 | 1.566 | 1.904 | 2.092 |
| −0.42 | 2.256 | 1.821 | 1.775 | 1.822 | 1.132 |
| −0.22 | 0.409 | 0.362 | 0.534 | 0.512 | 0.090 |
| −0.02 | 0.448 | 0.303 | 0.304 | 0.287 | 0.026 |
| 0.18 | 0.059 | 0.039 | 0.027 | 0.025 | 0.002 |
| 0.38 | 0.000 | 0.000 | 0.000 | 0.000 | 0.000 |
| 0.58 | 0.000 | 0.000 | 0.000 | 0.000 | 0.000 |
| 0.78 | 0.000 | 0.000 | 0.000 | 0.000 | 0.000 |
| 0.98 | 0.000 | 0.000 | 0.000 | 0.000 | 0.000 |
| 2.78 | 0.000 | 0.000 | 0.000 | 0.000 | 0.000 |
| 2.98 | 0.000 | 0.000 | 0.000 | 0.000 | 0.000 |
| 3.18 | 0.000 | 0.000 | 0.000 | 0.000 | 0.000 |
| 3.38 | 0.000 | 0.000 | 0.000 | 0.000 | 0.000 |
| 3.58 | 0.000 | 0.000 | 0.000 | 0.000 | 0.000 |
| 3.78 | 0.000 | 0.000 | 0.000 | 0.000 | 0.000 |
| 3.98 | 0.020 | 0.015 | 0.026 | 0.088 | 0.168 |
| 4.18 | 1.062 | 0.818 | 0.931 | 1.454 | 2.186 |
| 4.38 | 1.946 | 1.654 | 1.538 | 1.642 | 1.536 |
| 4.58 | 0.123 | 0.134 | 0.120 | 0.111 | 0.068 |
| 4.78 | 0.000 | 0.000 | 0.000 | 0.000 | 0.000 |
| 4.98 | 0.000 | 0.000 | 0.000 | 0.000 | 0.000 |
| 5.18 | 0.000 | 0.000 | 0.000 | 0.000 | 0.000 |
| 5.38 | 0.000 | 0.000 | 0.000 | 0.000 | 0.000 |
| 5.58 | 0.000 | 0.000 | 0.000 | 0.000 | 0.000 |
| 5.78 | 0.000 | 0.000 | 0.000 | 0.000 | 0.000 |
| 5.98 | 0.000 | 0.000 | 0.000 | 0.000 | 0.000 |
| 6.18 | 0.000 | 0.000 | 0.000 | 0.000 | 0.000 |
| 6.38 | 0.000 | 0.000 | 0.000 | 0.000 | 0.000 |
| 6.58 | 0.000 | 0.000 | 0.000 | 0.000 | 0.000 |

### The hybrid's correction

A semilocal functional usually puts a crystal's filled levels too high and its gap too narrow. The effect of the hybrid HSE06 is found on a thin slab of 52 atoms cut on (011) and relaxed in PET-MAD, and on the crystal. Each is run in both functionals at one geometry, cutoff (500 eV) and mesh, so that those errors cancel. The slab gives the move of the valence top against the vacuum, and the crystal the change of the gap.

The thin slab in r²SCAN+rVV10, with its cycles, its levels at the two edges and its planar average:

```
       N       E                     dE             d eps       ncg     rms          rms(c)
DAV:   1    -0.530823470453E+03   -0.53082E+03   -0.10023E+01  1440   0.162E+01    0.505E+01
DAV:   2    -0.529963139868E+03    0.86033E+00   -0.12397E+00  1485   0.817E+00    0.430E+01
DAV:   3    -0.530519309824E+03   -0.55617E+00   -0.20883E+00  1590   0.813E+00    0.700E+00
DAV:   4    -0.529913493108E+03    0.60582E+00   -0.86250E-01  1560   0.638E+00    0.224E+00
DAV:   5    -0.529923011461E+03   -0.95184E-02   -0.73465E-02  1410   0.109E+00    0.919E-01
DAV:   6    -0.529919365283E+03    0.36462E-02   -0.73773E-03  1500   0.419E-01    0.469E-01
DAV:   7    -0.529918717172E+03    0.64811E-03   -0.17401E-03  1530   0.257E-01    0.369E-01
DAV:   8    -0.529919003863E+03   -0.28669E-03   -0.45274E-04  1500   0.107E-01    0.129E-01
DAV:   9    -0.529919071994E+03   -0.68130E-04   -0.83216E-05  1170   0.608E-02    0.795E-02
DAV:  10    -0.529919287037E+03   -0.21504E-03   -0.66474E-05   990   0.626E-02    0.317E-02
DAV:  11    -0.529919503359E+03   -0.21632E-03   -0.91765E-05  1140   0.116E-01    0.163E-02
DAV:  12    -0.529919616452E+03   -0.11309E-03   -0.15507E-04  1260   0.573E-02    0.181E-02
DAV:  13    -0.529919754091E+03   -0.13764E-03   -0.44603E-05   945   0.103E-01    0.302E-02
DAV:  14    -0.529919834978E+03   -0.80887E-04   -0.17340E-04  1290   0.812E-02    0.234E-02
DAV:  15    -0.529919883629E+03   -0.48650E-04   -0.71455E-05  1125   0.344E-02    0.217E-02
DAV:  16    -0.529919892787E+03   -0.91586E-05   -0.39400E-06   660   0.925E-03
   1 F= -.52991989E+03 E0= -.52991989E+03  d E =-.341953E-12

 k-point     2 :       0.5000    0.0000    0.0000
  band No.  band energies     occupation 
    206      -8.4352      2.00000
    207      -8.2434      2.00000
    208      -8.2367      2.00000
    209      -4.1069      0.00000
    210      -4.0910      0.00000
    211      -4.0841      0.00000

−11.31 2.431; −10.81 2.431; −10.31 2.431; −9.81 2.431; −9.31 2.430; −8.81 2.430; −8.31 2.430; −7.81 2.429; −7.31 2.428; −6.81 2.428; −6.31 2.427; −5.81 2.423; −5.31 2.403; −4.81 2.238; −4.31 0.880; −3.81 −0.928; −3.31 −2.356; −2.81 −3.692; −2.31 −4.954; −1.81 −5.580; −1.31 −5.602; −0.81 −5.211; −0.31 −4.692; 0.19 −5.377; 0.69 −6.181; 1.19 −7.095; 1.69 −6.912; 2.19 −5.969; 2.69 −3.825; 3.19 −3.249; 3.69 −0.971; 4.19 0.485; 4.69 2.196; 5.19 2.435; 5.69 2.463; 6.19 2.468; 6.69 2.469; 7.19 2.470; 7.69 2.471; 8.19 2.472; 8.69 2.472; 9.19 2.473; 9.69 2.473; 10.19 2.473; 10.69 2.473; 11.19 2.474
```

The crystal in r²SCAN+rVV10:

```
       N       E                     dE             d eps       ncg     rms          rms(c)
DAV:   1    -0.531846875730E+03   -0.53185E+03   -0.88487E+00  1260   0.152E+01    0.490E+01
DAV:   2    -0.531463547141E+03    0.38333E+00   -0.12472E+00  1485   0.853E+00    0.338E+01
DAV:   3    -0.532069280546E+03   -0.60573E+00   -0.16788E+00  1500   0.913E+00    0.584E+00
DAV:   4    -0.531382491941E+03    0.68679E+00   -0.80448E-01  1455   0.669E+00    0.174E+00
DAV:   5    -0.531405789317E+03   -0.23297E-01   -0.12938E-01  1560   0.148E+00    0.104E+00
DAV:   6    -0.531407528562E+03   -0.17392E-02   -0.35678E-03  1380   0.310E-01    0.861E-01
DAV:   7    -0.531407114504E+03    0.41406E-03   -0.17389E-03  1470   0.225E-01    0.174E-01
DAV:   8    -0.531406748255E+03    0.36625E-03   -0.24520E-04  1500   0.850E-02    0.149E-01
DAV:   9    -0.531406565412E+03    0.18284E-03   -0.10322E-04  1245   0.634E-02    0.463E-02
DAV:  10    -0.531406571794E+03   -0.63818E-05   -0.11446E-05   600   0.291E-02
   1 F= -.53140657E+03 E0= -.53140657E+03  d E =-.147659E-16

 k-point     2 :       0.3333    0.0000    0.0000
  band No.  band energies     occupation 
    206      -2.5814      2.00000
    207      -2.3738      2.00000
    208      -2.3662      2.00000
    209       1.8045      0.00000
    210       1.8286      0.00000
    211       1.8358      0.00000

 k-point     1 :       0.0000    0.0000    0.0000
  band No.  band energies     occupation 
    206      -2.6337      2.00000
    207      -2.3805      2.00000
    208      -2.3724      2.00000
    209       1.7851      0.00000
    210       1.8026      0.00000
    211       1.8366      0.00000
```

The thin slab in HSE06, with its cycles, its levels at the two edges and its planar average:

```
       N       E                     dE             d eps       ncg     rms          rms(c)
DAV:   1    -0.397054377217E+03   -0.39705E+03   -0.11378E+01  1530   0.208E+01    0.109E+02
DAV:   2    -0.396155920455E+03    0.89846E+00   -0.15714E+00  1500   0.786E+00    0.874E+01
DAV:   3    -0.398593398706E+03   -0.24375E+01   -0.68530E+00  1575   0.151E+01    0.101E+01
DAV:   4    -0.395733614437E+03    0.28598E+01   -0.20017E+00  1515   0.108E+01    0.134E+01
DAV:   5    -0.395911965235E+03   -0.17835E+00   -0.13579E+00  1620   0.534E+00    0.166E+01
DAV:   6    -0.395958308947E+03   -0.46344E-01   -0.28161E-01  1560   0.332E+00    0.114E+01
DAV:   7    -0.395971380832E+03   -0.13072E-01   -0.80973E-02  1455   0.125E+00    0.113E+00
DAV:   8    -0.395943744543E+03    0.27636E-01   -0.28376E-02  1560   0.110E+00    0.959E-01
DAV:   9    -0.395947958352E+03   -0.42138E-02   -0.32603E-02  1530   0.879E-01    0.249E+00
DAV:  10    -0.395947567504E+03    0.39085E-03   -0.24581E-03  1515   0.322E-01    0.978E-01
DAV:  11    -0.395947290866E+03    0.27664E-03   -0.96166E-04  1485   0.145E-01    0.628E-01
DAV:  12    -0.395947277922E+03    0.12944E-04   -0.97779E-05  1500   0.570E-02    0.469E-01
DAV:  13    -0.395947273840E+03    0.40821E-05   -0.26390E-04  1560   0.117E-01    0.648E-02
DAV:  14    -0.395947275682E+03   -0.18423E-05   -0.65578E-05  1440   0.394E-02    0.778E-02
DAV:  15    -0.395947264448E+03    0.11234E-04   -0.73530E-06   690   0.182E-02    0.105E-01
DAV:  16    -0.395947266829E+03   -0.23810E-05   -0.82730E-05  1470   0.440E-02    0.234E-02
DAV:  17    -0.395947286705E+03   -0.19876E-04   -0.39136E-05  1230   0.274E-02    0.688E-02
DAV:  18    -0.395947275635E+03    0.11071E-04   -0.63739E-06   690   0.269E-02    0.221E-02
DAV:  19    -0.395947279098E+03   -0.34637E-05   -0.29623E-05  1080   0.248E-02
   1 F= -.39594728E+03 E0= -.39594728E+03  d E =-.638482E-46

 k-point     2 :       0.5000    0.0000    0.0000
  band No.  band energies     occupation 
    206      -9.5317      2.00000
    207      -9.3410      2.00000
    208      -9.3372      2.00000
    209      -3.8723      0.00000
    210      -3.8590      0.00000
    211      -3.8505      0.00000

−11.31 2.452; −10.81 2.452; −10.31 2.452; −9.81 2.452; −9.31 2.452; −8.81 2.452; −8.31 2.451; −7.81 2.451; −7.31 2.451; −6.81 2.451; −6.31 2.450; −5.81 2.447; −5.31 2.427; −4.81 2.261; −4.31 0.899; −3.81 −0.922; −3.31 −2.372; −2.81 −3.731; −2.31 −5.007; −1.81 −5.636; −1.31 −5.656; −0.81 −5.266; −0.31 −4.751; 0.19 −5.438; 0.69 −6.240; 1.19 −7.152; 1.69 −6.968; 2.19 −6.023; 2.69 −3.867; 3.19 −3.268; 3.69 −0.966; 4.19 0.504; 4.69 2.220; 5.19 2.459; 5.69 2.487; 6.19 2.491; 6.69 2.492; 7.19 2.492; 7.69 2.492; 8.19 2.492; 8.69 2.492; 9.19 2.492; 9.69 2.492; 10.19 2.492; 10.69 2.492; 11.19 2.492
```

The crystal in HSE06:

```
       N       E                     dE             d eps       ncg     rms          rms(c)
DAV:   1    -0.396892115796E+03   -0.39689E+03   -0.97767E+00  1500   0.209E+01    0.102E+02
DAV:   2    -0.395633317652E+03    0.12588E+01   -0.18248E+00  1540   0.866E+00    0.872E+01
DAV:   3    -0.401296492630E+03   -0.56632E+01   -0.11377E+01  1640   0.205E+01    0.242E+01
DAV:   4    -0.394288434555E+03    0.70081E+01   -0.55122E+00  1600   0.183E+01    0.246E+01
DAV:   5    -0.395553812468E+03   -0.12654E+01   -0.23542E+00  1600   0.665E+00    0.460E+01
DAV:   6    -0.395381841533E+03    0.17197E+00   -0.53378E-01  1540   0.465E+00    0.147E+01
DAV:   7    -0.395434680770E+03   -0.52839E-01   -0.19772E-01  1620   0.201E+00    0.998E+00
DAV:   8    -0.395407453964E+03    0.27227E-01   -0.14895E-02  1640   0.845E-01    0.232E+00
DAV:   9    -0.395397076414E+03    0.10378E-01   -0.29424E-02  1680   0.963E-01    0.500E-01
DAV:  10    -0.395400821955E+03   -0.37455E-02   -0.49204E-03  1640   0.270E-01    0.242E-01
DAV:  11    -0.395400574011E+03    0.24794E-03   -0.42193E-04  1560   0.149E-01    0.343E-01
DAV:  12    -0.395400541456E+03    0.32555E-04   -0.40710E-04  1640   0.110E-01    0.198E-01
DAV:  13    -0.395400540788E+03    0.66751E-06   -0.14528E-04  1560   0.858E-02    0.759E-02
DAV:  14    -0.395400539450E+03    0.13381E-05   -0.98334E-06   820   0.228E-02
   1 F= -.39540054E+03 E0= -.39540054E+03  d E =-.147735E-20

 k-point     2 :       0.3333    0.0000    0.0000
  band No.  band energies     occupation 
    206      -3.5967      2.00000
    207      -3.3913      2.00000
    208      -3.3837      2.00000
    209       2.1149      0.00000
    210       2.1377      0.00000
    211       2.1444      0.00000

 k-point     1 :       0.0000    0.0000    0.0000
  band No.  band energies     occupation 
    206      -3.6501      2.00000
    207      -3.3994      2.00000
    208      -3.3911      2.00000
    209       2.0941      0.00000
    210       2.1118      0.00000
    211       2.1480      0.00000
```

| eV | r²SCAN+rVV10 | HSE06 |
| --- | --- | --- |
| Slab (2×1×1): vacuum level | 2.452 | 2.472 |
| Slab: highest filled level | −8.237 | −9.337 |
| Slab: their difference | 10.689 | 11.809 |
| Crystal (3×1×1): highest filled level | −2.366 | −3.384 |
| Crystal: lowest empty level | 1.785 | 2.094 |
| Crystal: gap on that mesh | 4.151 | 5.478 |

HSE06 changes the ionisation energy by 11.809 − 10.689 = +1.120 eV, and the gap by +1.327 eV, to 5.48. The electron affinity therefore changes by −0.207 eV. These changes are applied to every face, which assumes that the thin slab's levels respond as the crystal's do. As a test, the thin slab's own gap goes from 4.130 to 5.465 eV, a change that differs from the crystal's by 0.008 eV. That is taken as the error of the shift, though it tests the gap and not the valence top alone.

### The alignment

| Face | Ionisation energy, r²SCAN+rVV10 (eV) | Electron affinity (eV) | Ionisation energy, shifted by HSE06 (eV) | Electron affinity (eV) |
| --- | --- | --- | --- | --- |
| (012) | 10.71 | 6.56 | 11.83 | 6.36 |
| (010) | 10.64 | 6.49 | 11.76 | 6.28 |
| (0 1 −1) | 10.64 | 6.49 | 11.76 | 6.29 |

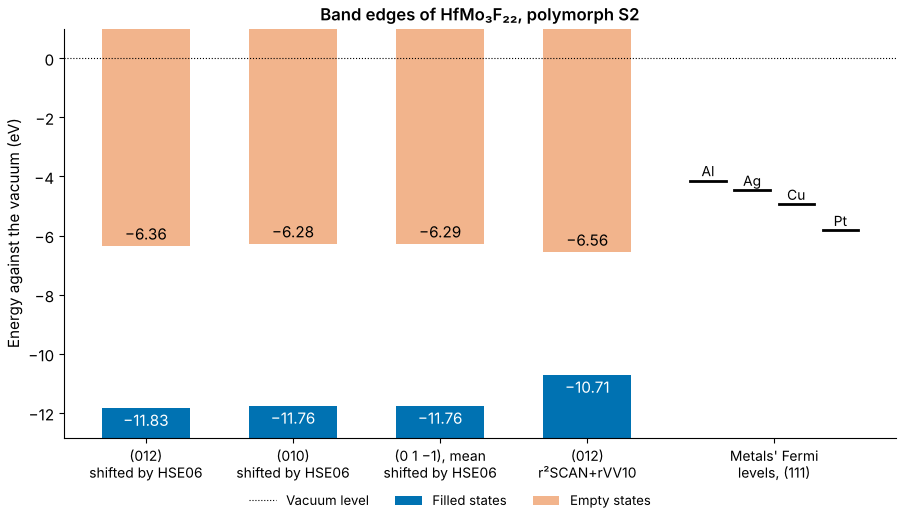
The band edges against the vacuum, face by face, beside the Fermi levels of metals as calculated in r²SCAN+rVV10. A mean is that of a slab's two unlike sides.

In r²SCAN+rVV10 the (012) slab has no state as much as 0.15 eV inside the crystal's gap, on its k-mesh.

By the Schottky–Mott rule a metal of work function Φ has a barrier of Φ less the affinity for electrons, and of the ionisation energy less Φ for holes. A negative barrier means that carriers spill in. Real interfaces have states of their own, which draw the barriers toward a common value. The metals' work functions come from (111) slabs, calculated in r²SCAN+rVV10 by the same method. For each, the Fermi level and the planar average were:

```
Al, 9 layers, 20×20×1 mesh

 E-fermi :   4.0038     XC(G=0):  -7.6679     alpha+bet : -9.9940

−14.64 8.146; −13.14 8.146; −11.64 8.032; −10.14 3.371; −8.64 −3.695; −7.14 −11.490; −5.64 3.044; −4.14 −6.661; −2.64 −9.401; −1.14 3.188; 0.36 −9.142; 1.86 −6.858; 3.36 3.047; 4.86 −11.383; 6.36 −4.547; 7.86 2.814; 9.36 −13.411; 10.86 7.278; 12.36 8.130; 13.86 8.147; 15.36 8.145
```

So Al has 8.146 − (4.004) = 4.14 eV.

```
Ag, 9 layers, 20×20×1 mesh

 E-fermi :   3.0705     XC(G=0):  -8.9833     alpha+bet : -6.3007

−15.12 7.538; −13.62 7.537; −12.12 7.489; −10.62 5.384; −9.12 −10.134; −7.62 −4.396; −6.12 2.654; −4.62 −13.264; −3.12 0.235; −1.62 −0.237; −0.12 −13.071; 1.38 2.918; 2.88 −5.026; 4.38 −9.917; 5.88 3.656; 7.38 −9.875; 8.88 −4.741; 10.38 3.585; 11.88 7.450; 13.38 7.536; 14.88 7.538
```

So Ag has 7.538 − (3.070) = 4.47 eV.

```
Cu, 10 layers, 22×22×1 mesh

 E-fermi :   1.7365     XC(G=0):  -9.4817     alpha+bet : -7.3724

−14.81 6.679; −13.31 6.674; −11.81 6.627; −10.31 4.255; −8.81 −5.879; −7.31 −8.695; −5.81 −1.137; −4.31 0.255; −2.81 −7.567; −1.31 −7.301; 0.19 0.661; 1.69 −1.623; 3.19 −9.003; 4.69 −5.147; 6.19 1.355; 7.69 −3.765; 9.19 −9.046; 10.69 5.743; 12.19 6.656; 13.69 6.675; 15.19 6.680
```

So Cu has 6.679 − (1.736) = 4.94 eV.

```
Pt, 9 layers, 20×20×1 mesh

 E-fermi :   4.3449     XC(G=0): -10.1580     alpha+bet : -9.2344

−14.69 10.172; −13.19 10.170; −11.69 10.127; −10.19 6.765; −8.69 −10.223; −7.19 −10.721; −5.69 3.965; −4.19 −12.144; −2.69 −10.215; −1.19 3.995; 0.31 −12.902; 1.81 −9.117; 3.31 3.831; 4.81 −13.684; 6.31 −8.427; 7.81 4.113; 9.31 −14.334; 10.81 9.616; 12.31 10.164; 13.81 10.171; 15.31 10.172
```

So Pt has 10.172 − (4.345) = 5.83 eV.

The barriers are those on (012) in the HSE06-shifted levels, whose ionisation energy is 11.83 eV and affinity 6.36 eV. Another face's differ as its edges do.

| Metal | Φ on (111) (eV) | Barrier for electrons (eV) | Barrier for holes (eV) |
| --- | --- | --- | --- |
| Al | 4.14 | −2.21 | 7.69 |
| Ag | 4.47 | −1.89 | 7.37 |
| Cu | 4.94 | −1.41 | 6.89 |
| Pt | 5.83 | −0.53 | 6.01 |

### Wall times

VASP, r²SCAN+rVV10: the crystal of 52 atoms on a 5×2×2 mesh took 28 minutes on a machine with 16 CPU cores. VASP, HSE06 and r²SCAN+rVV10 together: the crystal of 52 atoms on a 3×1×1 mesh took 10 minutes on a machine with 60 CPU cores. VASP, HSE06 and r²SCAN+rVV10 together: the thin slab of 52 atoms on a 2×1×1 mesh took 30 minutes on half of a machine with 60 CPU cores.

### Result

On (012), the lowest of the faces that give band edges in DFT, the ionisation energy is 11.83 ± 0.02 eV and the electron affinity 6.36 ± 0.02 eV in the HSE06-shifted levels, with a gap of 5.48 eV. The error in eV is 0.017 for the inner cores' scatter, 0.006 for the last step of the relaxation, 0.009 for the mesh and 0.008 for the hybrid's shift, which combine as √(0.017² + 0.006² + 0.009² + 0.008²) = 0.022, and leaves out the functional's own. In r²SCAN+rVV10 they are 10.71 and 6.56 eV, which shows how much the functional matters. In the HSE06-shifted levels they are 11.76 and 6.28 eV on (010) and 11.76 and 6.29 eV on (0 1 −1).

By the Schottky–Mott rule, which ignores the interface's own states, the barrier for electrons from Al is none, and that for holes from Pt is 6.01 eV. Water's redox levels weren't simulated, so nothing is claimed about splitting it.

### Limits

The faces are clean and in vacuum. Water, adsorbates or another termination add dipoles, which would move these levels. Spin–orbit coupling is left out, and would move an edge that lies on a heavy element.

## Adsorption of small molecules on HfMo₃F₂₂, polymorph S2

### Set-up

The slabs are cut from polymorph S2, as DFT relaxed it. Its indices are those of the surface energies.

The adsorption energy is E = E_both − E_slab − E_molecule, which is negative where the molecule binds. It bears on how the crystal takes to air, and on its use as a sensor or a catalyst.

The face is (0 1 −1), on its best cut. It is the upper side of the (0 1 −1) slab, whose other side differs and isn't searched. It is in a slab of 104 atoms whose surface cell is 10.02 by 13.85 Å at 89.5°, with one molecule in it. The sites are searched in PET-MAD, an open machine-learned potential trained on r²SCAN, with the D3 dispersion correction added. D3 alone treats Mo as Ag. In each try the molecule is turned at random, lowered at a random place until it touches, and relaxed together with 36 of the slab's atoms. Those over 4 Å under the top are held. Water is also started split, as OH and H. A molecule counts as split if its own bonds have changed. After each try the molecule is taken away and the face relaxed again. If that lies over 0.05 eV under the clean face, the molecule has also set off a change of the face, and E_slab is the changed face's energy. A try doesn't count if it gains over 6 eV, if it only swaps an H with the slab, or if the molecule or a piece of it ends over 4.5 Å from the slab.

### The search

PET-MAD returned −669.3100 eV for the clean slab, and the following for the molecules alone.

| Molecule | Energy (eV) | Bonds (Å) |
| --- | --- | --- |
| H₂O | −15.3019 | O–H 0.96, O–H 0.96 |
| CO₂ | −24.7570 | C–O 1.16, C–O 1.16 |
| CO | −16.0395 | O–C 1.13 |
| NH₃ | −20.7768 | N–H 1.01, N–H 1.01, N–H 1.01 |

#### H₂O

The contacts are the shortest distance from each of the molecule's elements to the slab, and name the molecule's atom first. The height is its mean above the face's outermost atom.

| Started | Ended | Energy (eV) | E_slab (eV) | Adsorption energy (eV) | Its bonds (Å) | Closest contacts (Å) | Height (Å) | Face's largest move (Å) | Counts |
| --- | --- | --- | --- | --- | --- | --- | --- | --- | --- |
| split | whole | −685.0536 | −669.3100 | −0.442 | O–H 0.97, O–H 0.97 | H–F 1.98, O–Mo 2.28 | −2.66 | 2.41 | yes |
| whole | whole | −684.9553 | −669.3100 | −0.343 | O–H 0.96, O–H 0.96 | H–F 2.36, O–F 2.94 | 1.02 | 0.20 | yes |
| split | whole | −684.9545 | −669.3100 | −0.343 | O–H 0.96, O–H 0.96 | H–F 2.22, O–F 2.87 | 0.98 | 0.16 | yes |
| whole | whole | −684.9499 | −669.3100 | −0.338 | O–H 0.96, O–H 0.96 | H–F 2.25, O–F 2.87 | 1.00 | 0.15 | yes |
| whole | whole | −684.9470 | −669.3100 | −0.335 | O–H 0.96, O–H 0.96 | H–F 2.57, O–F 2.93 | 1.06 | 0.19 | yes |
| whole | whole | −684.9448 | −669.3100 | −0.333 | O–H 0.96, O–H 0.96 | H–F 2.28, O–F 3.00 | 0.00 | 0.14 | yes |
| whole | whole | −684.9375 | −669.3100 | −0.326 | O–H 0.96, O–H 0.96 | H–F 2.09, O–F 2.89 | 1.06 | 0.25 | yes |
| whole | whole | −684.9283 | −669.3100 | −0.316 | O–H 0.96, O–H 0.96 | H–F 2.56, O–F 3.13 | 1.17 | 0.10 | yes |
| split | whole | −684.9277 | −669.3100 | −0.316 | O–H 0.96, O–H 0.96 | H–F 2.22, O–F 2.87 | 1.28 | 0.24 | yes |
| whole | whole | −684.9237 | −669.3100 | −0.312 | O–H 0.96, O–H 0.96 | H–F 2.19, O–F 2.83 | 1.43 | 0.16 | yes |
| whole | whole | −684.9207 | −669.3100 | −0.309 | O–H 0.96, O–H 0.96 | H–F 2.35, O–F 3.03 | 1.04 | 0.17 | yes |
| whole | whole | −684.9149 | −669.3100 | −0.303 | O–H 0.96, O–H 0.96 | H–F 2.18, O–F 2.98 | 0.74 | 0.11 | yes |
| whole | whole | −684.9124 | −669.3100 | −0.301 | O–H 0.96, O–H 0.96 | H–F 2.43, O–F 2.92 | −0.38 | 0.10 | yes |
| split | split | −684.9097 | −669.3100 | −0.298 | O–H 0.98 | H–F 0.93, O–Mo 1.82 | −1.67 | 2.74 | yes |
| whole | whole | −684.9096 | −669.3100 | −0.298 | O–H 0.96, O–H 0.96 | H–F 2.29, O–F 3.20 | 1.62 | 0.19 | yes |
| split | whole | −684.8964 | −669.3100 | −0.284 | O–H 0.96, O–H 0.97 | H–F 1.94, O–Mo 2.30 | −0.18 | 1.45 | yes |
| whole | whole | −684.8936 | −669.3100 | −0.282 | O–H 0.96, O–H 0.96 | H–F 2.40, O–F 3.05 | 1.67 | 0.15 | yes |
| whole | whole | −684.8460 | −669.3100 | −0.234 | O–H 0.96, O–H 0.96 | H–F 2.92, O–F 3.34 | 2.54 | 0.12 | yes |
| whole | whole | −684.8133 | −669.3100 | −0.201 | O–H 0.96, O–H 0.96 | H–F 2.44, O–F 2.93 | 0.98 | 0.27 | yes |
| split | split | −684.7863 | −669.3100 | −0.174 | O–H 0.97 | H–F 0.93, O–Mo 1.83 | −2.90 | 3.85 | yes |
| split | split | −684.3948 | −669.3100 | 0.217 | O–H 0.97 | H–F 0.93, O–Mo 1.88 | −1.11 | 0.69 | yes |
| split | split | −684.2616 | −669.3100 | 0.350 | O–H 0.97 | H–F 0.94, O–Mo 1.87 | −1.71 | 2.15 | yes |
| split | split | −682.2744 | −669.3100 | 2.338 | O–H 0.97 | H–F 1.01, O–Mo 1.96 | −1.70 | 0.63 | yes |
| split | split | −681.6205 | −669.3100 | 2.991 | O–H 0.97 | H–F 0.97, O–F 2.24 | −0.44 | 0.39 | yes |
| split | split | −681.5032 | −669.3100 | 3.109 | O–H 0.97 | H–F 1.00, O–F 2.74 | −0.43 | 0.49 | yes |
| split | split | −681.4688 | −669.3100 | 3.143 | O–H 0.97 | H–F 0.96, O–F 2.49 | −0.24 | 0.35 | yes, though still falling |
| split | split | −681.4310 | −669.3100 | 3.181 | O–H 0.99 | H–F 0.97, O–F 2.54 | 0.77 | 0.38 | yes, though still falling |
| split | split | −679.0738 | −669.3100 | 5.538 | O–H 0.98 | O–F 1.44, H–Mo 1.66 | −0.41 | 1.21 | yes |

#### CO₂

| Started | Ended | Energy (eV) | E_slab (eV) | Adsorption energy (eV) | Its bonds (Å) | Closest contacts (Å) | Height (Å) | Face's largest move (Å) | Counts |
| --- | --- | --- | --- | --- | --- | --- | --- | --- | --- |
| whole | whole | −694.4713 | −669.3100 | −0.404 | C–O 1.16, C–O 1.16 | C–F 2.89, O–F 3.00 | 0.58 | 0.20 | yes |
| whole | whole | −694.4671 | −669.3100 | −0.400 | C–O 1.16, C–O 1.16 | C–F 2.93, O–F 3.03 | 0.68 | 0.24 | yes |
| whole | whole | −694.4573 | −669.3100 | −0.390 | C–O 1.16, C–O 1.16 | C–F 2.90, O–F 2.94 | 0.16 | 0.17 | yes |
| whole | whole | −694.4570 | −669.3100 | −0.390 | C–O 1.16, C–O 1.16 | C–F 2.91, O–F 2.98 | 1.47 | 0.17 | yes |
| whole | whole | −694.4391 | −669.3100 | −0.372 | C–O 1.16, C–O 1.16 | C–F 2.84, O–F 3.02 | 1.29 | 0.19 | yes |
| whole | whole | −694.4273 | −669.3100 | −0.360 | C–O 1.16, C–O 1.16 | C–F 2.74, O–F 2.98 | 1.72 | 0.14 | yes |
| whole | whole | −694.4218 | −669.3100 | −0.355 | C–O 1.16, C–O 1.16 | O–F 2.94, C–F 2.99 | 1.50 | 0.16 | yes |
| whole | whole | −694.4206 | −669.3100 | −0.354 | C–O 1.16, C–O 1.16 | O–F 2.90, C–F 3.13 | 0.48 | 0.14 | yes |
| whole | whole | −694.4192 | −669.3100 | −0.352 | C–O 1.16, C–O 1.16 | C–F 2.90, O–F 2.98 | 1.79 | 0.16 | yes |
| whole | whole | −694.4145 | −669.3100 | −0.348 | C–O 1.16, C–O 1.16 | C–F 2.75, O–F 2.98 | 1.78 | 0.24 | yes |
| whole | whole | −694.4110 | −669.3100 | −0.344 | C–O 1.16, C–O 1.16 | C–F 2.86, O–F 3.04 | 1.58 | 0.16 | yes |
| whole | whole | −694.3855 | −669.3100 | −0.319 | C–O 1.16, C–O 1.16 | O–F 2.91, C–F 3.03 | 2.01 | 0.17 | yes |
| whole | whole | −694.3537 | −669.3100 | −0.287 | C–O 1.16, C–O 1.16 | C–F 2.76, O–F 2.91 | 2.20 | 0.11 | yes |
| whole | whole | −694.3492 | −669.3100 | −0.282 | C–O 1.16, C–O 1.16 | C–F 2.76, O–F 2.97 | 1.30 | 0.19 | yes |

#### CO

| Started | Ended | Energy (eV) | E_slab (eV) | Adsorption energy (eV) | Its bonds (Å) | Closest contacts (Å) | Height (Å) | Face's largest move (Å) | Counts |
| --- | --- | --- | --- | --- | --- | --- | --- | --- | --- |
| whole | whole | −685.5867 | −669.3100 | −0.237 | O–C 1.13 | O–F 3.11, C–F 3.23 | 0.87 | 0.18 | yes |
| whole | whole | −685.5854 | −669.3100 | −0.236 | O–C 1.13 | C–F 3.13, O–F 3.19 | 0.35 | 0.13 | yes |
| whole | whole | −685.5727 | −669.3100 | −0.223 | O–C 1.13 | O–F 2.99, C–F 3.03 | 1.47 | 0.16 | yes |
| whole | whole | −685.5726 | −669.3100 | −0.223 | O–C 1.13 | O–F 3.04, C–F 3.11 | 1.52 | 0.14 | yes |
| whole | whole | −685.5716 | −669.3100 | −0.222 | O–C 1.13 | C–F 3.05, O–F 3.13 | 0.19 | 0.10 | yes |
| whole | whole | −685.5644 | −669.3100 | −0.215 | O–C 1.13 | O–F 3.08, C–F 3.32 | 1.73 | 0.18 | yes |
| whole | whole | −685.5626 | −669.3100 | −0.213 | O–C 1.13 | C–F 3.11, O–F 3.15 | 1.92 | 0.17 | yes |
| whole | whole | −685.5599 | −669.3100 | −0.210 | O–C 1.13 | O–F 3.03, C–F 3.06 | 1.47 | 0.16 | yes |
| whole | whole | −685.5595 | −669.3100 | −0.210 | O–C 1.13 | C–F 2.92, O–F 3.10 | 1.82 | 0.18 | yes |
| whole | whole | −685.5579 | −669.3100 | −0.208 | O–C 1.12 | C–F 3.03, O–F 3.16 | 1.89 | 0.20 | yes |
| whole | whole | −685.5573 | −669.3100 | −0.208 | O–C 1.13 | C–F 3.00, O–F 3.09 | 2.07 | 0.15 | yes |
| whole | whole | −685.5485 | −669.3100 | −0.199 | O–C 1.13 | O–F 3.08, C–F 3.13 | 1.85 | 0.13 | yes |
| whole | whole | −685.5321 | −669.3100 | −0.183 | O–C 1.13 | C–F 3.00, O–F 3.08 | 1.88 | 0.17 | yes |
| whole | whole | −685.5244 | −669.3100 | −0.175 | O–C 1.12 | O–F 3.01, C–F 3.15 | 2.47 | 0.10 | yes |

#### NH₃

| Started | Ended | Energy (eV) | E_slab (eV) | Adsorption energy (eV) | Its bonds (Å) | Closest contacts (Å) | Height (Å) | Face's largest move (Å) | Counts |
| --- | --- | --- | --- | --- | --- | --- | --- | --- | --- |
| whole | whole | −690.5704 | −669.3100 | −0.484 | N–H 1.01, N–H 1.01, N–H 1.01 | H–F 2.38, N–F 2.91 | −0.12 | 0.15 | yes |
| whole | whole | −690.5330 | −669.3100 | −0.446 | N–H 1.01, N–H 1.01, N–H 1.01 | H–F 2.22, N–F 3.00 | 1.29 | 0.12 | yes |
| whole | whole | −690.5191 | −669.3100 | −0.432 | N–H 1.01, N–H 1.01, N–H 1.01 | H–F 2.41, N–F 3.01 | 1.35 | 0.18 | yes |
| whole | whole | −690.5138 | −669.3100 | −0.427 | N–H 1.01, N–H 1.01, N–H 1.01 | H–F 2.31, N–F 2.97 | 1.39 | 0.18 | yes |
| whole | whole | −690.5055 | −669.3100 | −0.419 | N–H 1.01, N–H 1.01, N–H 1.01 | H–F 2.27, N–F 2.94 | 1.36 | 0.21 | yes |
| whole | whole | −690.5017 | −669.3100 | −0.415 | N–H 1.01, N–H 1.01, N–H 1.01 | H–F 2.25, N–F 3.16 | 0.38 | 0.10 | yes |
| whole | whole | −690.4609 | −669.3100 | −0.374 | N–H 1.01, N–H 1.01, N–H 1.01 | H–F 2.39, N–F 3.15 | 1.55 | 0.17 | yes |
| whole | whole | −690.4384 | −669.3100 | −0.352 | N–H 1.01, N–H 1.01, N–H 1.01 | H–F 2.49, N–F 3.38 | 2.10 | 0.15 | yes |
| whole | whole | −690.4279 | −669.3100 | −0.341 | N–H 1.01, N–H 1.01, N–H 1.01 | H–F 2.49, N–F 3.12 | 1.56 | 0.18 | yes |
| whole | whole | −690.4272 | −669.3100 | −0.340 | N–H 1.01, N–H 1.01, N–H 1.01 | H–F 2.26, N–F 3.27 | 1.47 | 0.16 | yes |
| whole | whole | −690.4249 | −669.3100 | −0.338 | N–H 1.01, N–H 1.01, N–H 1.01 | H–F 2.26, N–F 3.09 | 1.91 | 0.12 | yes |
| whole | whole | −690.4069 | −669.3100 | −0.320 | N–H 1.01, N–H 1.01, N–H 1.01 | H–F 2.32, N–F 3.23 | 1.83 | 0.18 | yes |
| whole | whole | −690.3984 | −669.3100 | −0.312 | N–H 1.01, N–H 1.01, N–H 1.01 | H–F 2.52, N–F 3.41 | 1.57 | 0.19 | yes |
| whole | whole | −690.3364 | −669.3100 | −0.250 | N–H 1.01, N–H 1.01, N–H 1.01 | H–F 2.65, N–F 3.31 | 2.59 | 0.12 | yes |

For the most strongly bound try, NH₃, E = −690.5704 − (−669.3100) − (−20.7768) = −0.484 eV. The whole search took 10 minutes on a machine with 60 CPU cores.

### The check in DFT

These lowest tries are run as they are in r²SCAN+rVV10, with a dipole correction, a 600 eV cutoff and a 1×1×1 mesh. Forces remain, since DFT relaxes nothing here and the held atoms never moved. For the clean slab VASP printed:

```
       N       E                     dE             d eps       ncg     rms          rms(c)
DAV:   1    -0.106142816163E+04   -0.10614E+04   -0.19777E+01  1424   0.180E+01    0.690E+01
DAV:   2    -0.106039641605E+04    0.10317E+01   -0.31434E+00  1648   0.949E+00    0.479E+01
DAV:   3    -0.106214077411E+04   -0.17444E+01   -0.47034E+00  1568   0.119E+01    0.943E+00
DAV:   4    -0.106019360489E+04    0.19472E+01   -0.22762E+00  1544   0.854E+00    0.258E+00
DAV:   5    -0.106025344648E+04   -0.59842E-01   -0.32631E-01  1552   0.171E+00    0.154E+00
DAV:   6    -0.106025316227E+04    0.28422E-03   -0.92802E-03  1568   0.432E-01    0.145E+00
DAV:   7    -0.106025347040E+04   -0.30813E-03   -0.43310E-04   960   0.865E-02    0.686E-01
DAV:   8    -0.106025292983E+04    0.54057E-03   -0.24972E-03  1496   0.252E-01    0.186E-01
DAV:   9    -0.106025307912E+04   -0.14929E-03   -0.24107E-04   728   0.692E-02    0.151E-01
DAV:  10    -0.106025312855E+04   -0.49427E-04   -0.71904E-05   672   0.412E-02
   1 F= -.10602531E+04 E0= -.10602531E+04  d E =-.565291E-23

  FREE ENERGIE OF THE ION-ELECTRON SYSTEM (eV)
  ---------------------------------------------------
  free  energy   TOTEN  =     -1060.25312855 eV

  energy  without entropy=    -1060.25312855  energy(sigma->0) =    -1060.25312855

 dipolmoment           0.000000      0.000000     -0.115426 electrons x Angstroem
```

With NH₃:

```
       N       E                     dE             d eps       ncg     rms          rms(c)
DAV:   1    -0.108187769412E+04   -0.10819E+04   -0.19733E+01  1424   0.179E+01    0.688E+01
DAV:   2    -0.108129709559E+04    0.58060E+00   -0.82399E+00  1648   0.101E+01    0.492E+01
DAV:   3    -0.109729779540E+04   -0.16001E+02   -0.77639E+01  1760   0.264E+01    0.246E+01
DAV:   4    -0.108889247480E+04    0.84053E+01   -0.17507E+01  1632   0.941E+00    0.138E+01
DAV:   5    -0.108483518188E+04    0.40573E+01   -0.40620E+00  1792   0.547E+00    0.908E+00
DAV:   6    -0.108278285733E+04    0.20523E+01   -0.22210E+00  1760   0.443E+00    0.563E+00
DAV:   7    -0.108194640968E+04    0.83645E+00   -0.71037E-01  1784   0.210E+00    0.386E+00
DAV:   8    -0.108115859208E+04    0.78782E+00   -0.54925E-01  1792   0.235E+00    0.212E+00
DAV:   9    -0.108078796468E+04    0.37063E+00   -0.49772E-01  1752   0.261E+00    0.879E-01
DAV:  10    -0.108073849173E+04    0.49473E-01   -0.12701E-01  1576   0.102E+00    0.740E-01
DAV:  11    -0.108065536854E+04    0.83123E-01   -0.94214E-02  1808   0.130E+00    0.318E-01
DAV:  12    -0.108066005992E+04   -0.46914E-02   -0.35228E-02  1536   0.662E-01    0.392E-01
DAV:  13    -0.108065480283E+04    0.52571E-02   -0.59921E-03  1664   0.470E-01    0.304E-01
DAV:  14    -0.108064775612E+04    0.70467E-02   -0.16892E-02  1824   0.715E-01    0.141E-01
DAV:  15    -0.108064962182E+04   -0.18657E-02   -0.91184E-03  1504   0.377E-01    0.890E-02
DAV:  16    -0.108065148793E+04   -0.18661E-02   -0.37962E-03  1480   0.235E-01    0.165E-01
DAV:  17    -0.108065139909E+04    0.88841E-04   -0.20205E-04   768   0.769E-02
   1 F= -.10806514E+04 E0= -.10806514E+04  d E =-.229015E-07

  FREE ENERGIE OF THE ION-ELECTRON SYSTEM (eV)
  ---------------------------------------------------
  free  energy   TOTEN  =     -1080.65139909 eV

  energy  without entropy=    -1080.65139907  energy(sigma->0) =    -1080.65139908

 dipolmoment           0.000000      0.000000     -0.270184 electrons x Angstroem

 POSITION                                       TOTAL-FORCE (eV/Angst)
 -----------------------------------------------------------------------------------
      7.45376     10.14252     18.80384        -0.087933      0.110894      0.074700
      6.71345     11.58263     18.38936        -0.002800     -0.093247      0.211344
      8.06123     11.58542     19.37756        -0.180006     -0.049584      0.017792
      7.58409     11.12558     18.61603         0.231420      0.043151     -0.282050
      0.94006      2.08998      7.71561         0.033278      0.023553      0.066687
      2.47284      4.13765      8.01005        -0.066424     -0.047332      0.053980
      3.19139      1.87892      9.01651        -0.023309     -0.002029     -0.033982
      0.22965      4.01449      9.31292         0.007288      0.037477      0.006936
      0.98285     11.18959      9.52233         0.071024     -0.014637      0.051876
      3.34622      6.32053      9.62071         0.035012      0.018836      0.086190
      2.53566     13.16774     10.03075        -0.054003     -0.043810      0.041746
      5.04208      8.63981     10.09656        -0.044729     -0.044614      0.072243
      0.91660      1.70181     10.25267         0.001748     -0.017305      0.021987
      2.44858      3.76571     10.60057         0.012857      0.031882      0.069907
      3.19496     10.79702     10.83402         0.007646     -0.028718     -0.008078
      0.21825     12.89091     11.25749         0.031133      0.041949      0.016534
      0.82317      6.11635     11.40120        -0.034812     -0.009512     -0.037798
      3.41870      1.35474     11.81475         0.017070      0.021729      0.051404
      2.55072      8.12141     11.82396         0.049006      0.011053     -0.033158
      0.97298     10.56833     12.08396         0.002043     -0.014829     -0.029055
      4.90786      3.43179     12.26023         0.006946     -0.001875      0.003548
      3.32795      5.88123     12.51957        -0.003374     -0.011898     -0.034065
      2.46413     12.64161     12.53446        -0.005139     -0.029070     -0.017695
      5.05587      7.88650     12.94195        -0.007289      0.022164     -0.052124
      0.65654      1.11403     13.09513        -0.029930      0.020050      0.009342
      2.66698      3.17771     13.50052        -0.004011      0.017441     -0.001172
      3.48501     10.22073     13.70567        -0.035616     -0.006997     -0.018074
      4.96749     12.30523     14.12768         0.060713      0.087795     -0.068927
      0.84842      5.31230     14.16540         0.009545      0.003020      0.059412
      3.37860      0.82213     14.32612         0.013771      0.014880      0.011548
      2.51997      7.74076     14.68113         0.016430     -0.046049      0.024736
      4.87004      2.85743     14.81776         0.004359      0.006701      0.030028
      0.71756      9.97382     14.95404         0.157895     -0.094106     -0.044195
      2.73263     12.03248     15.40188        -0.031849      0.013021     -0.005668
      3.44400      5.22083     15.67306        -0.012949      0.035156     -0.072031
      0.91140      0.50606     15.94116        -0.008195      0.016052     -0.064889
      4.97412      7.26888     16.04571         0.026402     -0.008829     -0.077563
      3.51817      9.74213     16.28848        -0.015681      0.010986      0.008811
      2.37607      2.59563     16.38827         0.028761      0.023534     -0.037625
      5.01358     11.78994     16.64911        -0.060993     -0.036838     -0.077328
      0.71276      4.97075     16.99945         0.030397     -0.034985     -0.023700
      3.14890      0.25920     17.23364        -0.012249      0.022314     -0.006133
      2.74955      7.03823     17.39937        -0.005070     -0.000557     -0.000050
      0.13238      2.29730     17.65824        -0.007678      0.020952     -0.010950
      3.49729      4.69931     18.20268         0.029536      0.056259     -0.036199
      0.99567     13.82590     18.46315         0.087041      0.104510     -0.039229
      4.99514      6.81111     18.59019        -0.060955     -0.067959     -0.077577
      2.37514      2.04394     18.92158        -0.056204     -0.043154     -0.082701
      5.94851      2.08998      7.71561         0.032959      0.022158      0.066958
      7.48130      4.13765      8.01005        -0.067240     -0.048241      0.054281
      8.19985      1.87892      9.01651        -0.024831     -0.001028     -0.033915
      5.23811      4.01449      9.31292         0.005762      0.038278      0.007231
      5.99131     11.18959      9.52233         0.063649     -0.015497      0.048666
      8.35467      6.32053      9.62071         0.032003      0.014872      0.080952
      7.54412     13.16774     10.03075        -0.062544     -0.046894      0.044417
     10.05054      8.63981     10.09656        -0.041977     -0.045898      0.068138
      5.92506      1.70181     10.25267        -0.000212     -0.019030      0.023965
      7.45703      3.76571     10.60057         0.010930      0.031066      0.067744
      8.20341     10.79702     10.83402        -0.022036     -0.012915     -0.013771
      5.22670     12.89091     11.25749         0.003949      0.052108      0.026398
      5.83162      6.11635     11.40120        -0.045490     -0.005794     -0.040430
      8.42716      1.35474     11.81475         0.012797      0.022420      0.045238
      7.55918      8.12141     11.82396         0.040850     -0.001295     -0.038318
      5.98144     10.56833     12.08396        -0.032252     -0.035320     -0.000011
      9.91632      3.43179     12.26023         0.009426      0.006576     -0.003249
      8.33640      5.88123     12.51957        -0.009877     -0.014415     -0.032353
      7.47259     12.64161     12.53446        -0.035882     -0.034208     -0.042956
     10.06433      7.88650     12.94195         0.014894     -0.003958     -0.061317
      5.66500      1.11403     13.09513        -0.023956      0.008625      0.017367
      7.67543      3.17771     13.50052        -0.015218      0.027206     -0.005271
      8.49346     10.22073     13.70567        -0.021797      0.084801     -0.018178
      9.97594     12.30523     14.12768         0.046886      0.092537     -0.154440
      5.85688      5.31230     14.16540         0.004132     -0.001005      0.050828
      8.38706      0.82213     14.32612         0.009688      0.032803      0.002007
      7.52842      7.74076     14.68113        -0.020173     -0.078686      0.007247
      9.87849      2.85743     14.81776         0.001521      0.014713      0.024789
      5.72602      9.97382     14.95404        -0.020472     -0.024651      0.000135
      7.73545     12.02179     15.42632        -0.057583      0.013948     -0.028136
      8.44940      5.23521     15.69235        -0.006773      0.032188     -0.063056
      5.91171      0.50137     15.97401        -0.025842      0.020715     -0.085335
      9.99387      7.26415     16.05860         0.024581      0.003131     -0.072017
      8.53950      9.70996     16.26418        -0.007891      0.026807      0.005072
      7.38497      2.61000     16.35804         0.028507      0.035586     -0.062336
     10.03346     11.79246     16.63856        -0.032313     -0.021802      0.012899
      5.72931      4.96761     16.95981         0.009469     -0.029449     -0.016317
      8.16224      0.27917     17.22389         0.013959      0.018202     -0.018925
      7.75569      7.05773     17.41653         0.013055     -0.009108     -0.016912
      5.15381      2.31570     17.66531        -0.042546      0.034478      0.014292
      8.48753      4.71407     18.21574         0.032856      0.053949     -0.033020
      5.94929      0.01450     18.51081         0.037578      0.070358     -0.039293
      9.98463      6.82740     18.61560        -0.039651     -0.054799     -0.069584
      7.43093      2.09785     18.89154        -0.059445     -0.009638     -0.004350
      1.70351      2.93510      9.14857         0.045680     -0.025634     -0.201136
      1.72524     11.87499     11.04242        -0.067575      0.081094     -0.067036
      4.15486      2.12729     13.30257         0.006572     -0.069962     -0.061278
      4.22910     11.00665     15.17888         0.109328     -0.019840      0.226808
      4.22708      5.99552     17.13742         0.001927      0.041218      0.238771
      1.63934      1.28193     17.42501        -0.012385     -0.154768      0.272863
      6.71197      2.93510      9.14857         0.053784     -0.023732     -0.201900
      6.73369     11.87499     11.04242         0.073338      0.085902     -0.069602
      9.16332      2.12729     13.30257         0.028132     -0.123092     -0.035844
      9.23910     11.00733     15.19126        -0.072960     -0.083130      0.237219
      9.23334      6.00892     17.15781        -0.062889      0.028222      0.202031
      6.66674      1.31439     17.42435         0.055310     -0.205075      0.200556
      4.19181      7.24194     11.03213        -0.007189     -0.001254     -0.077706
      1.68702      6.76262     13.30267        -0.036055      0.061098     -0.032132
      9.20027      7.24194     11.03213        -0.012133      0.026038     -0.047791
      6.69548      6.76262     13.30267         0.043541      0.071598     -0.017689
 -----------------------------------------------------------------------------------
    total drift:                               -0.092619     -0.065170     -0.037237
```

For NH₃ alone:

```
  FREE ENERGIE OF THE ION-ELECTRON SYSTEM (eV)
  ---------------------------------------------------
  free  energy   TOTEN  =       -20.19720939 eV

  energy  without entropy=      -20.19720939  energy(sigma->0) =      -20.19720939
```

So E = −1080.6514 − (−1060.2531) − (−20.1972) = −0.201 eV, against PET-MAD's −0.484. The largest force on the molecule's atoms is 0.37 eV/Å.

With H₂O:

```
       N       E                     dE             d eps       ncg     rms          rms(c)
DAV:   1    -0.107680422853E+04   -0.10768E+04   -0.19886E+01  1440   0.179E+01    0.692E+01
DAV:   2    -0.107582143082E+04    0.98280E+00   -0.29427E+00  1680   0.933E+00    0.478E+01
DAV:   3    -0.107742865681E+04   -0.16072E+01   -0.42080E+00  1568   0.115E+01    0.909E+00
DAV:   4    -0.107563212960E+04    0.17965E+01   -0.20524E+00  1584   0.828E+00    0.245E+00
DAV:   5    -0.107569003011E+04   -0.57901E-01   -0.32199E-01  1584   0.168E+00    0.152E+00
DAV:   6    -0.107568988746E+04    0.14265E-03   -0.93939E-03  1592   0.439E-01    0.141E+00
DAV:   7    -0.107568974459E+04    0.14288E-03   -0.82976E-04  1312   0.137E-01    0.566E-01
DAV:   8    -0.107568945944E+04    0.28514E-03   -0.20498E-03  1528   0.235E-01    0.284E-01
DAV:   9    -0.107568946140E+04   -0.19544E-05   -0.21594E-04   776   0.667E-02
   1 F= -.10756895E+04 E0= -.10756895E+04  d E =-.192715E-17

  FREE ENERGIE OF THE ION-ELECTRON SYSTEM (eV)
  ---------------------------------------------------
  free  energy   TOTEN  =     -1075.68946140 eV

  energy  without entropy=    -1075.68946140  energy(sigma->0) =    -1075.68946140

 dipolmoment           0.000000      0.000000      0.033831 electrons x Angstroem

 POSITION                                       TOTAL-FORCE (eV/Angst)
 -----------------------------------------------------------------------------------
      6.92391      3.35235     16.69995        -0.107998      0.119634      0.039102
      8.36638      2.73382     16.74855         0.094110     -0.005642      0.085051
      7.43767      2.54659     16.55862        -0.048415     -0.179418     -0.122131
      0.94006      2.08998      7.71561         0.029966      0.020077      0.061799
      2.47284      4.13765      8.01005        -0.063230     -0.040939      0.048674
      3.19139      1.87892      9.01651        -0.022653     -0.001508     -0.035162
      0.22965      4.01449      9.31292        -0.001491      0.044946      0.008609
      0.98285     11.18959      9.52233         0.064597     -0.020069      0.044348
      3.34622      6.32053      9.62071         0.040039      0.026402      0.099666
      2.53566     13.16774     10.03075        -0.059086     -0.046608      0.041267
      5.04208      8.63981     10.09656        -0.048930     -0.060280      0.080547
      0.91660      1.70181     10.25267        -0.000813     -0.017255      0.022096
      2.44858      3.76571     10.60057         0.011940      0.036967      0.071254
      3.19496     10.79702     10.83402        -0.001162     -0.029782     -0.011857
      0.21825     12.89091     11.25749         0.016936      0.047134      0.020244
      0.82317      6.11635     11.40120        -0.040297     -0.003326     -0.023745
      3.41870      1.35474     11.81475        -0.000260      0.019915      0.016012
      2.55072      8.12141     11.82396         0.043473     -0.007495     -0.023847
      0.97298     10.56833     12.08396        -0.018264     -0.034434     -0.012986
      4.90786      3.43179     12.26023         0.022032      0.039237     -0.031022
      3.32795      5.88123     12.51957        -0.015220     -0.006492     -0.012372
      2.46413     12.64161     12.53446        -0.024558     -0.034857     -0.049460
      5.05587      7.88650     12.94195         0.022424     -0.007742     -0.026233
      0.65654      1.11403     13.09513        -0.030353      0.040832      0.018916
      2.66698      3.17771     13.50052        -0.048399      0.054686      0.002854
      3.48501     10.22073     13.70567        -0.059652     -0.046518     -0.112121
      4.96749     12.30523     14.12768         0.056274      0.007959      0.026329
      0.84842      5.31230     14.16540        -0.004737      0.008528      0.119528
      3.37860      0.82213     14.32612         0.029665      0.043934     -0.026160
      2.51997      7.74076     14.68113         0.020842     -0.116380      0.054855
      4.87004      2.85743     14.81776         0.005122     -0.002191     -0.030422
      0.71756      9.97382     14.95404        -0.139094      0.027245      0.004817
      2.71713     12.03419     15.36163        -0.006493     -0.011433      0.023380
      3.47336      5.21392     15.72713        -0.027066      0.035777     -0.083022
      0.99065      0.55892     15.99888        -0.023551     -0.002187     -0.071493
      5.02616      7.23281     16.11972         0.053072      0.062840     -0.120953
      3.48083      9.72146     16.25069         0.029099      0.028552      0.002077
      2.54067      2.57909     16.44854        -0.000194      0.021604     -0.036279
      4.93638     11.77218     16.67497         0.003656     -0.004208     -0.002005
      0.76972      5.12844     17.08172         0.059982     -0.064474     -0.038282
      3.19454      0.22315     17.30899         0.005604     -0.006503      0.020608
      2.81028      7.05833     17.45493        -0.002523     -0.009381      0.001246
      0.26751      2.41953     17.64354        -0.022231      0.009883     -0.017642
      3.48791      4.68433     18.24033         0.043821      0.012024      0.000368
      0.90952      0.05931     18.53241        -0.000512     -0.024749      0.054508
      5.05209      6.72205     18.66316        -0.058934     -0.040622     -0.083591
      2.45717      2.08303     18.97604        -0.013722     -0.030381     -0.001508
      5.94851      2.08998      7.71561         0.031384      0.022085      0.063496
      7.48130      4.13765      8.01005        -0.062954     -0.040962      0.049265
      8.19985      1.87892      9.01651        -0.020714     -0.002235     -0.034487
      5.23811      4.01449      9.31292         0.002019      0.043785      0.007787
      5.99131     11.18959      9.52233         0.063846     -0.021351      0.042810
      8.35467      6.32053      9.62071         0.038032      0.024052      0.098757
      7.54412     13.16774     10.03075        -0.058520     -0.045457      0.040584
     10.05054      8.63981     10.09656        -0.051150     -0.062625      0.080890
      5.92506      1.70181     10.25267         0.003986     -0.013677      0.017912
      7.45703      3.76571     10.60057         0.015854      0.038415      0.076339
      8.20341     10.79702     10.83402        -0.002770     -0.029971     -0.013088
      5.22670     12.89091     11.25749         0.018844      0.042830      0.019224
      5.83162      6.11635     11.40120        -0.031246     -0.002356     -0.013261
      8.42716      1.35474     11.81475         0.022176      0.045914      0.050302
      7.55918      8.12141     11.82396         0.034599     -0.013395     -0.014921
      5.98144     10.56833     12.08396        -0.023369     -0.041312     -0.007216
      9.91632      3.43179     12.26023         0.026363      0.034827     -0.011828
      8.33640      5.88123     12.51957        -0.026541     -0.014755      0.006276
      7.47259     12.64161     12.53446        -0.026125     -0.038066     -0.053076
     10.06433      7.88650     12.94195         0.010631     -0.007542     -0.049482
      5.66500      1.11403     13.09513        -0.046951      0.022787      0.008607
      7.67543      3.17771     13.50052        -0.012742      0.078828      0.014436
      8.49346     10.22073     13.70567         0.051208      0.015485      0.068059
      9.97594     12.30523     14.12768         0.060075      0.069840     -0.069673
      5.85688      5.31230     14.16540         0.029980     -0.015607      0.122720
      8.38706      0.82213     14.32612         0.120389      0.164326     -0.158213
      7.52842      7.74076     14.68113         0.001490     -0.103803      0.044008
      9.87849      2.85743     14.81776         0.052422      0.114901      0.213192
      5.72602      9.97382     14.95404        -0.096664      0.050827      0.050583
      7.72641     12.02480     15.37193        -0.004992      0.008598      0.008524
      8.49320      5.24397     15.82583        -0.068728     -0.037376     -0.132134
      5.96143      0.41730     16.19393         0.061094     -0.009630     -0.020106
      9.97952      7.33300     16.00277         0.073341      0.062347     -0.113193
      8.51540      9.74014     16.28590         0.017398      0.025664      0.013793
      8.40698      0.44816     17.14474         0.029603     -0.048695      0.021505
     10.01219     11.79745     16.64376        -0.006386      0.015997      0.015257
      5.75219      4.91699     16.99331         0.070622     -0.083911     -0.025563
      6.95157     12.81644     18.00882         0.009575      0.160979     -0.049109
      7.77935      7.16510     17.42429        -0.069981      0.055246      0.002707
      5.38612      2.13471     17.77699         0.004602     -0.005118      0.041467
      8.57106      4.90122     18.34318         0.001439     -0.072925      0.034360
      5.69321      0.41634     19.33312         0.069675      0.062776     -0.115066
     10.05121      7.06599     18.60070        -0.058505     -0.059306     -0.059113
      7.69934      1.79746     19.02817        -0.056122      0.003777     -0.032651
      1.70351      2.93510      9.14857         0.056467     -0.042111     -0.191357
      1.72524     11.87499     11.04242         0.005495      0.113447     -0.057174
      4.15486      2.12729     13.30257         0.126919     -0.203020      0.201381
      4.22389     11.00823     15.18435         0.000753     -0.048986      0.021786
      4.25122      5.97237     17.19961        -0.071095      0.054157      0.233531
      1.73557      1.30465     17.49167         0.032339      0.057406      0.016066
      6.71197      2.93510      9.14857         0.040291     -0.046696     -0.193818
      6.73369     11.87499     11.04242         0.012537      0.126868     -0.050840
      9.16332      2.12729     13.30257        -0.177647     -0.501519     -0.088350
      9.23370     11.01445     15.18913         0.035902     -0.065808      0.010524
      9.28245      6.15837     17.21633         0.072141      0.108412      0.231772
      6.70544      0.80146     17.83202        -0.069049     -0.046241      0.125448
      4.19181      7.24194     11.03213        -0.021751      0.013008     -0.109490
      1.68702      6.76262     13.30267         0.000806      0.081817     -0.109116
      9.20027      7.24194     11.03213         0.004262      0.027706     -0.107236
      6.69548      6.76262     13.30267        -0.007376      0.124047     -0.169670
 -----------------------------------------------------------------------------------
    total drift:                               -0.051683     -0.020575     -0.034675
```

For H₂O alone:

```
  FREE ENERGIE OF THE ION-ELECTRON SYSTEM (eV)
  ---------------------------------------------------
  free  energy   TOTEN  =       -15.06444121 eV

  energy  without entropy=      -15.06444121  energy(sigma->0) =      -15.06444121
```

So E = −1075.6895 − (−1060.2531) − (−15.0644) = −0.372 eV, against PET-MAD's −0.442. The largest force on the molecule's atoms is 0.22 eV/Å.

With CO₂:

```
       N       E                     dE             d eps       ncg     rms          rms(c)
DAV:   1    -0.108662462900E+04   -0.10866E+04   -0.20021E+01  1496   0.174E+01    0.694E+01
DAV:   2    -0.108576892328E+04    0.85571E+00   -0.28255E+00  1736   0.868E+00    0.478E+01
DAV:   3    -0.108726399886E+04   -0.14951E+01   -0.40086E+00  1640   0.106E+01    0.897E+00
DAV:   4    -0.108560201664E+04    0.16620E+01   -0.19784E+00  1608   0.785E+00    0.247E+00
DAV:   5    -0.108565653056E+04   -0.54514E-01   -0.30771E-01  1608   0.159E+00    0.127E+00
DAV:   6    -0.108565660222E+04   -0.71664E-04   -0.90041E-03  1608   0.408E-01    0.126E+00
DAV:   7    -0.108565680046E+04   -0.19823E-03   -0.54845E-04  1024   0.901E-02    0.418E-01
DAV:   8    -0.108565648693E+04    0.31353E-03   -0.20580E-03  1520   0.204E-01    0.166E-01
DAV:   9    -0.108565647201E+04    0.14924E-04   -0.12355E-04   704   0.519E-02
   1 F= -.10856565E+04 E0= -.10856565E+04  d E =-.107883E-30

  FREE ENERGIE OF THE ION-ELECTRON SYSTEM (eV)
  ---------------------------------------------------
  free  energy   TOTEN  =     -1085.65647201 eV

  energy  without entropy=    -1085.65647201  energy(sigma->0) =    -1085.65647201

 dipolmoment           0.000000      0.000000     -0.097828 electrons x Angstroem

 POSITION                                       TOTAL-FORCE (eV/Angst)
 -----------------------------------------------------------------------------------
      3.34232     12.38294     19.53925         0.028648      0.127303      0.139687
      3.08485     11.45493     18.89453        -0.035810     -0.204411     -0.184264
      3.59148     13.30995     20.19194         0.016913      0.063633      0.013919
      0.94006      2.08998      7.71561         0.031254      0.020278      0.064082
      2.47284      4.13765      8.01005        -0.065742     -0.046963      0.052544
      3.19139      1.87892      9.01651        -0.020364     -0.004313     -0.034105
      0.22965      4.01449      9.31292         0.004495      0.038316      0.007517
      0.98285     11.18959      9.52233         0.066958     -0.015022      0.053008
      3.34622      6.32053      9.62071         0.035435      0.019468      0.087618
      2.53566     13.16774     10.03075        -0.059553     -0.046334      0.045400
      5.04208      8.63981     10.09656        -0.043831     -0.044026      0.071975
      0.91660      1.70181     10.25267        -0.001175     -0.021201      0.025563
      2.44858      3.76571     10.60057         0.011281      0.030339      0.068017
      3.19496     10.79702     10.83402        -0.006278     -0.021956     -0.010041
      0.21825     12.89091     11.25749         0.014367      0.048969      0.024085
      0.82317      6.11635     11.40120        -0.045715     -0.000700     -0.037653
      3.41870      1.35474     11.81475         0.006941      0.013667      0.032565
      2.55072      8.12141     11.82396         0.046556      0.006551     -0.036137
      0.97298     10.56833     12.08396        -0.022170     -0.035376     -0.002147
      4.90786      3.43179     12.26023         0.011432      0.007199     -0.006429
      3.32795      5.88123     12.51957        -0.009000     -0.003791     -0.039157
      2.46413     12.64161     12.53446        -0.018638     -0.028198     -0.023627
      5.05587      7.88650     12.94195         0.002548      0.011518     -0.057642
      0.65654      1.11403     13.09513        -0.015412      0.005242      0.010447
      2.66698      3.17771     13.50052        -0.010863      0.022337     -0.010570
      3.48501     10.22073     13.70567         0.021297      0.071995      0.070903
      4.96749     12.30523     14.12768         0.012189      0.018891     -0.060783
      0.84842      5.31230     14.16540         0.013476      0.022660      0.044774
      3.37860      0.82213     14.32612         0.004799      0.020118      0.004638
      2.51997      7.74076     14.68113        -0.006478     -0.045743      0.012275
      4.87004      2.85743     14.81776        -0.000375      0.003129      0.029654
      0.71756      9.97382     14.95404        -0.046348     -0.010175      0.021472
      2.73263     12.03948     15.40253        -0.020757     -0.007779      0.007581
      3.45861      5.24269     15.66009        -0.003813      0.027627     -0.042733
      0.89261      0.52923     15.96956        -0.004284      0.008720     -0.051793
      4.99858      7.27100     16.05144         0.026452      0.015199     -0.066596
      3.50701      9.73781     16.27901         0.000715      0.009731      0.027384
      2.34581      2.64269     16.34804         0.025910     -0.002133     -0.032661
      5.02236     11.79583     16.63594        -0.006170      0.013738      0.036037
      0.72588      4.95476     16.97566         0.029753     -0.043473     -0.010094
      3.16794      0.33497     17.19432         0.028275     -0.009128      0.018971
      2.76406      7.03395     17.39698        -0.049075      0.045780      0.023828
      0.11828      2.31177     17.67088        -0.019291      0.006274      0.009187
      3.50634      4.68968     18.18121         0.010982      0.031756     -0.009762
      0.98301      0.01406     18.50089         0.002991      0.029551      0.004112
      5.00907      6.79100     18.59823        -0.043134     -0.044403     -0.045546
      2.39583      2.15087     18.87789        -0.024665     -0.024983      0.014797
      5.94851      2.08998      7.71561         0.031275      0.020376      0.064132
      7.48130      4.13765      8.01005        -0.065460     -0.046105      0.052574
      8.19985      1.87892      9.01651        -0.019551     -0.004023     -0.034178
      5.23811      4.01449      9.31292         0.004536      0.038292      0.007344
      5.99131     11.18959      9.52233         0.067071     -0.015614      0.051051
      8.35467      6.32053      9.62071         0.035951      0.020168      0.088825
      7.54412     13.16774     10.03075        -0.058107     -0.044595      0.044293
     10.05054      8.63981     10.09656        -0.044032     -0.044317      0.072749
      5.92506      1.70181     10.25267        -0.000723     -0.020927      0.025110
      7.45703      3.76571     10.60057         0.012095      0.030918      0.069231
      8.20341     10.79702     10.83402        -0.002987     -0.023950     -0.009006
      5.22670     12.89091     11.25749         0.015586      0.048671      0.023399
      5.83162      6.11635     11.40120        -0.044110     -0.001284     -0.036974
      8.42716      1.35474     11.81475         0.009644      0.015583      0.035565
      7.55918      8.12141     11.82396         0.047977      0.006422     -0.035720
      5.98144     10.56833     12.08396        -0.019949     -0.033782     -0.005291
      9.91632      3.43179     12.26023         0.011086      0.005468     -0.004785
      8.33640      5.88123     12.51957        -0.008112     -0.005411     -0.035454
      7.47259     12.64161     12.53446        -0.016566     -0.027753     -0.026974
     10.06433      7.88650     12.94195         0.000742      0.013769     -0.053024
      5.66500      1.11403     13.09513        -0.020002      0.006988      0.008615
      7.67543      3.17771     13.50052        -0.009720      0.021322      0.003153
      8.49346     10.22073     13.70567         0.023874      0.042584      0.069128
      9.97594     12.30523     14.12768         0.016558      0.018323     -0.041626
      5.85688      5.31230     14.16540         0.027914      0.020533      0.027949
      8.38706      0.82213     14.32612         0.012846      0.019033      0.005406
      7.52842      7.74076     14.68113         0.012889     -0.056410      0.025347
      9.87849      2.85743     14.81776        -0.005537      0.015260      0.010380
      5.72602      9.97382     14.95404        -0.033343     -0.029512     -0.001100
      7.72775     12.02277     15.38740        -0.016734      0.011381      0.004210
      8.46226      5.22228     15.69272        -0.002066      0.047337     -0.030618
      5.93944      0.52305     15.97233        -0.001494      0.023064     -0.025013
      9.99616      7.25670     16.08041         0.026902      0.015694     -0.064908
      8.52035      9.74042     16.28906         0.009160      0.011298      0.026857
      7.43824      2.57291     16.43236        -0.005268      0.019628     -0.034795
     10.00570     11.81162     16.63905        -0.001766     -0.022011      0.025419
      5.73605      4.95840     16.94562         0.034783     -0.034417     -0.006173
      8.18582      0.22336     17.23968         0.009125      0.002945     -0.001707
      7.77232      7.03539     17.42610        -0.027088      0.010762      0.012413
      5.20462      2.29424     17.72894        -0.029224      0.027165     -0.001663
      8.49946      4.67613     18.20736         0.009053      0.038934     -0.005869
      6.04425     13.78703     18.47750         0.075807      0.071786     -0.028987
     10.01049      6.76598     18.63499        -0.055504     -0.036343     -0.065540
      7.45813      1.99357     18.95992        -0.059493     -0.044665     -0.047966
      1.70351      2.93510      9.14857         0.050719     -0.015975     -0.195971
      1.72524     11.87499     11.04242         0.010030      0.098655     -0.102693
      4.15486      2.12729     13.30257         0.033113     -0.058431      0.007517
      4.22861     11.00725     15.18868         0.025718     -0.041586     -0.027179
      4.24346      5.99763     17.13811        -0.006139     -0.039032      0.099728
      1.64858      1.33999     17.42387         0.017329     -0.042837      0.047414
      6.71197      2.93510      9.14857         0.048422     -0.017293     -0.195876
      6.73369     11.87499     11.04242        -0.000365      0.098150     -0.094030
      9.16332      2.12729     13.30257         0.007291     -0.062863     -0.001834
      9.23729     11.00737     15.18784         0.031324     -0.029321     -0.054686
      9.24342      5.98421     17.16876        -0.011584     -0.017643      0.089897
      6.69300      1.26154     17.46739        -0.015999     -0.099631      0.111136
      4.19181      7.24194     11.03213        -0.011003     -0.007826     -0.056168
      1.68702      6.76262     13.30267         0.014636      0.009993      0.010655
      9.20027      7.24194     11.03213        -0.011333     -0.008435     -0.060719
      6.69548      6.76262     13.30267        -0.004917      0.021609      0.006733
 -----------------------------------------------------------------------------------
    total drift:                               -0.069801     -0.079869      0.000169
```

For CO₂ alone:

```
  FREE ENERGIE OF THE ION-ELECTRON SYSTEM (eV)
  ---------------------------------------------------
  free  energy   TOTEN  =       -25.19075556 eV

  energy  without entropy=      -25.19075556  energy(sigma->0) =      -25.19075556
```

So E = −1085.6565 − (−1060.2531) − (−25.1908) = −0.213 eV, against PET-MAD's −0.404. The largest force on the molecule's atoms is 0.28 eV/Å.

With H₂O, split:

```
       N       E                     dE             d eps       ncg     rms          rms(c)
DAV:   1    -0.107663349449E+04   -0.10766E+04   -0.19673E+01  1456   0.173E+01    0.691E+01
DAV:   2    -0.107571536695E+04    0.91813E+00   -0.28733E+00  1632   0.927E+00    0.479E+01
DAV:   3    -0.107733496156E+04   -0.16196E+01   -0.41002E+00  1600   0.113E+01    0.929E+00
DAV:   4    -0.107553178890E+04    0.18032E+01   -0.20662E+00  1616   0.830E+00    0.276E+00
DAV:   5    -0.107558948435E+04   -0.57695E-01   -0.31055E-01  1584   0.163E+00    0.133E+00
DAV:   6    -0.107558964364E+04   -0.15930E-03   -0.94089E-03  1632   0.416E-01    0.133E+00
DAV:   7    -0.107558998094E+04   -0.33730E-03   -0.56714E-04  1120   0.111E-01    0.568E-01
DAV:   8    -0.107558987556E+04    0.10538E-03   -0.17997E-03  1496   0.207E-01    0.180E-01
DAV:   9    -0.107558988349E+04   -0.79360E-05   -0.17994E-04   752   0.631E-02
   1 F= -.10755899E+04 E0= -.10755899E+04  d E =-.840662E-42

  FREE ENERGIE OF THE ION-ELECTRON SYSTEM (eV)
  ---------------------------------------------------
  free  energy   TOTEN  =     -1075.58988349 eV

  energy  without entropy=    -1075.58988349  energy(sigma->0) =    -1075.58988349

 dipolmoment           0.000000      0.000000     -0.363266 electrons x Angstroem

 POSITION                                       TOTAL-FORCE (eV/Angst)
 -----------------------------------------------------------------------------------
      0.83379     11.59499     17.24563        -0.013159      0.035267      0.059682
      2.79354     12.27855     17.98187         0.050928      0.062834     -0.005430
     10.02385     11.69423     16.72294         0.107706     -0.138261     -0.123054
      0.94006      2.08998      7.71561         0.034396      0.025347      0.071962
      2.47284      4.13765      8.01005        -0.066307     -0.048429      0.057241
      3.19139      1.87892      9.01651        -0.020581     -0.001719     -0.029250
      0.22965      4.01449      9.31292         0.005256      0.036918      0.011281
      0.98285     11.18959      9.52233         0.072043     -0.014368      0.040784
      3.34622      6.32053      9.62071         0.037359      0.016610      0.093968
      2.53566     13.16774     10.03075        -0.035711     -0.016586      0.024693
      5.04208      8.63981     10.09656        -0.055235     -0.062975      0.082979
      0.91660      1.70181     10.25267        -0.002419     -0.019765      0.033484
      2.44858      3.76571     10.60057         0.020017      0.035693      0.088782
      3.19496     10.79702     10.83402         0.029956     -0.037954     -0.011748
      0.21825     12.89091     11.25749         0.039437      0.056010      0.006524
      0.82317      6.11635     11.40120        -0.017810     -0.028623     -0.026462
      3.41870      1.35474     11.81475         0.026997      0.038006      0.089192
      2.55072      8.12141     11.82396         0.057559     -0.005785     -0.021073
      0.97298     10.56833     12.08396         0.047179      0.024550     -0.080128
      4.90786      3.43179     12.26023        -0.007407     -0.021784      0.030395
      3.32795      5.88123     12.51957        -0.003324     -0.024990     -0.019514
      2.46413     12.64161     12.53446         0.021641     -0.005714      0.009741
      5.05587      7.88650     12.94195        -0.017550      0.020447     -0.030979
      0.65654      1.11403     13.09513        -0.024560      0.030213      0.044312
      2.66698      3.17771     13.50052        -0.026857      0.025948      0.031600
      3.48501     10.22073     13.70567        -0.053853      0.047779     -0.008355
      4.96749     12.30523     14.12768         0.046288      0.031874     -0.013194
      0.84842      5.31230     14.16540         0.012696     -0.026499      0.078954
      3.37860      0.82213     14.32612        -0.014027     -0.014644      0.075936
      2.51997      7.74076     14.68113         0.046544     -0.083396      0.058935
      4.87004      2.85743     14.81776         0.008288      0.009198      0.069960
      0.71756      9.97382     14.95404        -0.135595     -0.068574     -0.019143
      2.74087     12.04280     15.40520        -0.080658      0.037037      0.026809
      3.46187      5.20687     15.69868         0.003249      0.058193     -0.016093
      0.95828      0.51356     16.07456        -0.035211     -0.019089     -0.100618
      4.99517      7.25349     16.07688         0.018083     -0.007300     -0.051146
      3.51301      9.72598     16.26063        -0.038886     -0.047632      0.092604
      2.50997      2.53083     16.45765         0.016776      0.043848     -0.052519
      4.97844     11.79334     16.65940        -0.017401      0.030533      0.072476
      0.74010      5.00806     16.97282         0.011815     -0.010645      0.003414
      3.04957      0.18307     17.52380         0.024047     -0.063861      0.004484
      2.76548      7.02201     17.41583        -0.057920      0.058491      0.036576
      0.13348      2.42869     17.62570         0.007014      0.026710      0.003794
      3.50282      4.68037     18.22026         0.021793      0.062390     -0.014358
      0.78299      0.17149     18.64101        -0.047328     -0.056050      0.050895
      5.00901      6.77305     18.62837        -0.034513     -0.023428     -0.022886
      2.35149      2.19905     18.98867        -0.027948     -0.018636      0.019351
      5.94851      2.08998      7.71561         0.032904      0.025042      0.071207
      7.48130      4.13765      8.01005        -0.067891     -0.049737      0.058137
      8.19985      1.87892      9.01651        -0.023049     -0.001016     -0.029963
      5.23811      4.01449      9.31292         0.001088      0.039233      0.012401
      5.99131     11.18959      9.52233         0.049619     -0.018476      0.031047
      8.35467      6.32053      9.62071         0.027562      0.002305      0.076367
      7.54412     13.16774     10.03075        -0.057697     -0.023616      0.027493
     10.05054      8.63981     10.09656        -0.044864     -0.065086      0.068466
      5.92506      1.70181     10.25267        -0.006137     -0.022611      0.036551
      7.45703      3.76571     10.60057         0.016040      0.033594      0.084237
      8.20341     10.79702     10.83402        -0.052598      0.006332     -0.027427
      5.22670     12.89091     11.25749        -0.032295      0.078450      0.031384
      5.83162      6.11635     11.40120        -0.055580     -0.013115     -0.035951
      8.42716      1.35474     11.81475         0.032937      0.045860      0.087160
      7.55918      8.12141     11.82396         0.030526     -0.044148     -0.041849
      5.98144     10.56833     12.08396        -0.055926     -0.042443      0.005200
      9.91632      3.43179     12.26023         0.004712     -0.003104      0.020144
      8.33640      5.88123     12.51957        -0.018174     -0.035442     -0.015104
      7.47259     12.64161     12.53446        -0.067492     -0.020622     -0.084223
     10.06433      7.88650     12.94195         0.057835     -0.070702     -0.069271
      5.66500      1.11403     13.09513        -0.040525      0.018828      0.036054
      7.67543      3.17771     13.50052        -0.009222      0.027741      0.015144
      8.49346     10.22073     13.70567         0.375232      0.200564      0.367309
      9.97594     12.30523     14.12768        -0.097624     -0.017519     -0.026197
      5.85688      5.31230     14.16540        -0.011993     -0.027964      0.091012
      8.38706      0.82213     14.32612         0.016954      0.078834      0.008170
      7.52842      7.74076     14.68113        -0.085366     -0.207201     -0.040266
      9.87849      2.85743     14.81776         0.064555      0.022905      0.140975
      5.72602      9.97382     14.95404         0.067919     -0.031350      0.030297
      7.73577     12.07746     15.40846        -0.034565      0.033841      0.002379
      8.47140      5.22348     15.69029        -0.002413      0.060235     -0.021686
      5.89672      0.52369     16.01933        -0.007619      0.008157     -0.040513
      9.98333      7.28253     16.02924         0.034053      0.040079     -0.061939
      8.39756      9.70249     16.19977         0.029557     -0.015906      0.077049
      7.33304      2.65013     16.39936         0.002878      0.001420     -0.028299
      2.26034     11.53140     18.14866        -0.017266      0.008974     -0.013652
      5.73519      4.93979     16.97919         0.013320     -0.012350      0.001303
      8.24854      0.36207     17.14688         0.007157     -0.031729      0.009936
      7.74651      7.03854     17.39946        -0.043379      0.047702      0.019939
      5.17728      2.24823     17.81043         0.014806     -0.000777     -0.014195
      8.54255      4.72197     18.21587         0.029358      0.072752     -0.010103
      6.21311     13.78753     18.52025         0.000013      0.032012     -0.025426
     10.00426      6.86325     18.58668        -0.036336     -0.010966     -0.011849
      7.50314      2.07518     18.91902        -0.075837     -0.036549     -0.046812
      1.70351      2.93510      9.14857         0.040006     -0.029338     -0.242310
      1.72524     11.87499     11.04242        -0.191601     -0.015371     -0.002586
      4.15486      2.12729     13.30257         0.078436     -0.063724     -0.228365
      4.23566     10.99925     15.17717         0.087660     -0.066478     -0.225995
      4.24428      5.98362     17.16639         0.002757     -0.097255      0.004337
      1.61140      1.37580     17.53930        -0.003540      0.075502      0.035825
      6.71197      2.93510      9.14857         0.057088     -0.025760     -0.240940
      6.73369     11.87499     11.04242         0.202867      0.017265      0.009775
      9.16332      2.12729     13.30257        -0.055353     -0.205876     -0.241995
      9.23202     11.02274     15.23163        -0.145414      0.025687     -0.219782
      9.24500      6.03301     17.14370        -0.009980     -0.137555      0.043343
      6.70851      1.29945     17.46014         0.026507     -0.005977      0.112140
      4.19181      7.24194     11.03213        -0.001194      0.027527     -0.111914
      1.68702      6.76262     13.30267        -0.107414      0.172280     -0.107573
      9.20027      7.24194     11.03213        -0.019175      0.117519     -0.015192
      6.69548      6.76262     13.30267         0.140362      0.181937     -0.058262
 -----------------------------------------------------------------------------------
    total drift:                               -0.052588     -0.003864     -0.051462
```

So E = −1075.5899 − (−1060.2531) − (−15.0644) = −0.272 eV, against PET-MAD's −0.298. The largest force on the molecule's atoms is 0.21 eV/Å.

### Result

| Molecule | PET-MAD (eV) | DFT at that geometry, where checked (eV) | Closest contacts (Å) |
| --- | --- | --- | --- |
| NH₃ | −0.48 | −0.20 | H–F 2.38, N–F 2.91 |
| H₂O | −0.44 | −0.37 | H–F 1.98, O–Mo 2.28 |
| CO₂ | −0.40 | −0.21 | C–F 2.89, O–F 3.00 |
| H₂O, split | −0.30 | −0.27 | H–F 0.93, O–Mo 1.82 |
| CO | −0.24 |  | O–F 3.11, C–F 3.23 |

DFT differs from PET-MAD by +0.28, +0.07, +0.19 and +0.03 eV. The largest in size, 0.28 eV, is taken as PET-MAD's error bar for the molecules that were checked.

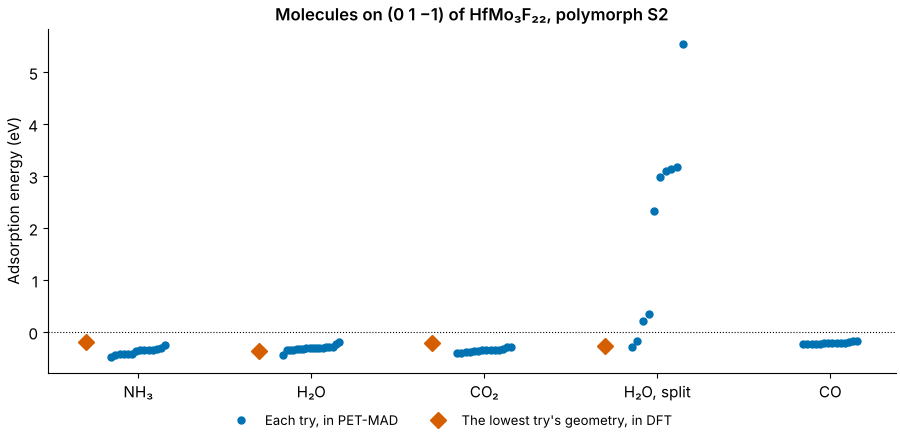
The adsorption energy at the end of each try that counts. Below zero the molecule is bound.

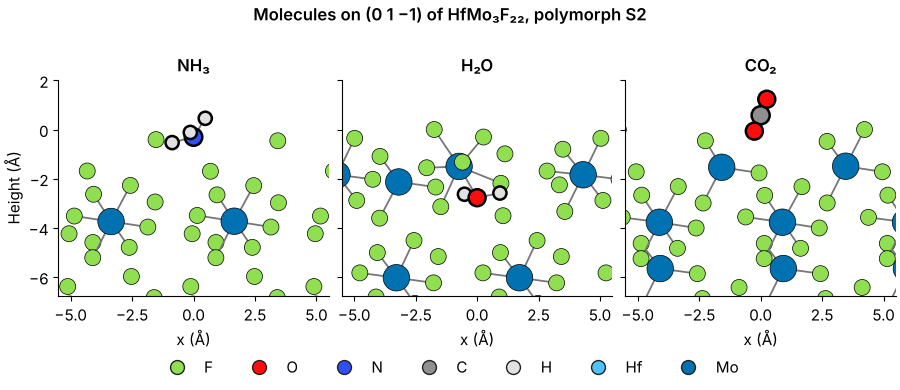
The geometries of the most strongly bound molecules in PET-MAD, seen along y, with a slice of the slab 7.2 Å deep. The molecule's atoms have heavy outlines and are drawn in front, and heights are from the face's outermost atom, which can lie outside the slice.

### Limits

These are static energies at 0 K for one molecule in each cell, with no zero-point energy or entropy. No barrier to splitting was calculated, and a search from random starts can miss the lowest site. Molecules with a spin, such as O₂, were left out, as PET-MAD has none. CO₂ was only started straight, and its lowest try stayed nearly so. Bent and bonded to the face, it might bind far more strongly. Under H₂O an atom of the face moves 2.4 Å. Under H₂O, split, an atom of the face moves 2.7 Å. Spin–orbit coupling is left out, though it is strong in Hf.

## Dopants and hydrogen in polymorph S2 of HfMo₃F₂₂

### The set-up

A dopant is useful if it takes a site as an ion of another charge, and leaves its spare electron or hole in a band. For each of the crystal's ions, the ion of one charge more or less that is nearest to it in tabulated radius, from a list of common dopants, was tried where one was near enough. Hydrogen, which gets into most crystals, was put between the sites.

The supercell of 104 atoms, the settings of VASP's r²SCAN+rVV10, the formation energy and the crystal's chemical potentials are those of the native point defects. There the perfect cell's energy was −1041.2238 eV, and HSE06's band edges gave E_v = −4.252 eV and a gap of 5.37 eV.

### The dopants' chemical potentials

Each dopant is as rich as it can be without forming its pure element, or one of a few of its binaries with the crystal's elements. Unlike the crystal's own competing phases, these keep their calculated energies. Its other compounds weren't calculated, and any that form first would raise its formation energy, so these values favour dissolving it. The transition levels don't depend on that. A substitute was tried ionised and neutral, and with one more carrier if the neutral one kept its first, since two carriers together can be cheaper than one.

VASP's last line for each pure dopant is this, with the cell that it's for.

```
Sc2     1 F= -.22176617E+02 E0= -.22167496E+02  d E =-.182422E-01
Nb1     1 F= -.24539908E+02 E0= -.24535747E+02  d E =-.832239E-02
O2      1 F= -.11352063E+02 E0= -.11352063E+02  d E =-.307837E-23  mag=     2.0000
H2      1 F= -.68199768E+01 E0= -.68199768E+01  d E =-.303716E-40
```

So for each atom they have −11.0837 eV for Sc, −24.5357 eV for Nb, −5.6760 eV for O and −3.4100 eV for H.

For the binaries it printed these.

```
Sc1F3       1 F= -.36549225E+02 E0= -.36549225E+02  d E =-.135073E-59
Nb4F20      1 F= -.23115054E+03 E0= -.23115054E+03  d E =-.956431E-17
Hf4O8       1 F= -.27330323E+03 E0= -.27330323E+03  d E =-.158165E-43
Mo2O6       1 F= -.10300440E+03 E0= -.10300440E+03  d E =-.410233E-11
Mo4O8       1 F= -.17544682E+03 E0= -.17544214E+03  d E =-.935848E-02
Hf1H2       1 F= -.53491981E+02 E0= -.53490789E+02  d E =-.238409E-02
F2H2        1 F= -.19069991E+02 E0= -.19069991E+02  d E =-.144227E-22
```

A binary D_m X_n with a formation energy ΔH from the pure elements allows at most Δμ(D) = (ΔH − n Δμ(X))/m.

| Binary | ΔH (eV for its formula) | Most Δμ of the dopant, F-rich (eV) | Most Δμ of the dopant, F-poor (eV) |
|---|---|---|---|
| ScF₃ | −16.90 | −17.02 | −9.02 |
| NbF₅ | −18.97 | −19.18 | −5.84 |
| HfO₂ | −12.00 | 4.31 | −1.03 |
| MoO₃ | −8.59 | 3.26 | −2.08 |
| MoO₂ | −6.62 | 5.87 | −2.13 |
| HfH₂ | −1.69 | 9.46 | 4.12 |
| HF | −3.27 | −3.31 | −0.64 |

The lowest limit counts, and the pure element's is 0.

| Dopant | Δμ, F-rich (eV) | Δμ, F-poor (eV) |
|---|---|---|
| Sc | −17.02, by ScF₃ | −9.02, by ScF₃ |
| Nb | −19.18, by NbF₅ | −5.84, by NbF₅ |
| O | 0.00, by O | −2.13, by MoO₂ |
| H | −3.31, by HF | −0.64, by HF |

### Choosing each dopant's site

Each was first relaxed on every distinct site, neutral, in the potential PET-MAD, which returned these energies in eV. A star marks a relaxation that hadn't ended. An element's distinct sites are numbered, and so are the voids between the atoms, the widest first.

| Dopant | Sites |
|---|---|
| Sc-on-Hf substitute | Hf1 −662.120 |
| Nb-on-Mo substitute | Mo1 −667.984; Mo2 −668.443; Mo3 −667.998 |
| Nb-on-Hf substitute | Hf1 −667.426 |
| O-on-F substitute | F1 −668.043; F2 −668.065; F3 −668.284; F4 −668.048; F5 −668.036; F6 −668.468; F7 −666.514; F8 −668.288; F9 −668.015; F10 −666.520; F11 −667.377; F12 −668.048; F13 −668.527; F14 −668.042; F15 −668.051; F16 −668.038; F17 −668.507; F18 −668.029; F19 −668.468; F20 −667.382; F21 −668.057; F22 −668.047 |
| H interstitial | void 1 −671.672; void 2 −671.623; void 3 −671.784; void 4 −671.662; void 5 −671.768; void 6 −671.635; void 7 −671.743; void 8 −671.809 |

Together these 35 relaxations took 3 min of wall time on 60 CPU cores.

### The dopants, one by one

Each cell's orbitals, correction and error bar are found as for the native defects.

#### The Sc-on-Hf substitute, on site Hf1

##### Charge +1

VASP printed this energy after each step of the relaxation, in eV, and then these last iterations.

```
   1 F= -.99911677E+03 E0= -.99910514E+03  d E =-.232610E-01
   1 F= -.99906974E+03 E0= -.99905860E+03  d E =-.999070E+03
   2 F= -.99910835E+03 E0= -.99909706E+03  d E =-.999108E+03
   3 F= -.99910956E+03 E0= -.99909881E+03  d E =-.999110E+03
   4 F= -.99868446E+03 E0= -.99867593E+03  d E =-.998684E+03
   5 F= -.99900608E+03 E0= -.99899611E+03  d E =-.999006E+03
   6 F= -.99911964E+03 E0= -.99910931E+03  d E =-.999120E+03
   7 F= -.99898955E+03 E0= -.99897934E+03  d E =-.998990E+03
   8 F= -.99906287E+03 E0= -.99905256E+03  d E =-.999063E+03
   9 F= -.99911800E+03 E0= -.99910866E+03  d E =-.999118E+03
  10 F= -.99875611E+03 E0= -.99874533E+03  d E =-.998756E+03
  11 F= -.99850939E+03 E0= -.99849848E+03  d E =-.998509E+03
  12 F= -.99855944E+03 E0= -.99855063E+03  d E =-.998559E+03
   1 F= -.99918421E+03 E0= -.99917828E+03  d E =-.118645E-01
   1 F= -.99918354E+03 E0= -.99917205E+03  d E =-.229759E-01
   1 F= -.99809314E+03 E0= -.99808266E+03  d E =-.998093E+03
   2 F= -.99877315E+03 E0= -.99876374E+03  d E =-.998773E+03
   3 F= -.99820159E+03 E0= -.99819249E+03  d E =-.998202E+03
   4 F= -.99809681E+03 E0= -.99808859E+03  d E =-.998097E+03
   5 F= -.99845435E+03 E0= -.99844454E+03  d E =-.998454E+03
   6 F= -.99842954E+03 E0= -.99842505E+03  d E =-.998430E+03
   7 F= -.99690997E+03 E0= -.99690997E+03  d E =-.996910E+03
   8 F= -.99877820E+03 E0= -.99877631E+03  d E =-.998778E+03
   9 F= -.99925939E+03 E0= -.99925939E+03  d E =-.999259E+03
  10 F= -.99942865E+03 E0= -.99942865E+03  d E =-.999429E+03
  11 F= -.99953649E+03 E0= -.99953649E+03  d E =-.999536E+03
  12 F= -.99965567E+03 E0= -.99965567E+03  d E =-.999656E+03
  13 F= -.99973374E+03 E0= -.99973374E+03  d E =-.999734E+03
  14 F= -.99974358E+03 E0= -.99974358E+03  d E =-.999744E+03
  15 F= -.99976467E+03 E0= -.99976467E+03  d E =-.999765E+03
  16 F= -.99978024E+03 E0= -.99978024E+03  d E =-.999780E+03
  17 F= -.99980995E+03 E0= -.99980995E+03  d E =-.999810E+03
  18 F= -.99982825E+03 E0= -.99982825E+03  d E =-.999828E+03
  19 F= -.99984575E+03 E0= -.99984575E+03  d E =-.999846E+03
  20 F= -.99987929E+03 E0= -.99987929E+03  d E =-.999879E+03
  21 F= -.99989554E+03 E0= -.99989554E+03  d E =-.999896E+03
  22 F= -.99991765E+03 E0= -.99991765E+03  d E =-.999918E+03
  23 F= -.99997056E+03 E0= -.99997056E+03  d E =-.999971E+03
  24 F= -.99994588E+03 E0= -.99994588E+03  d E =-.999946E+03
  25 F= -.99998491E+03 E0= -.99998491E+03  d E =-.999985E+03
  26 F= -.10000153E+04 E0= -.10000153E+04  d E =-.100002E+04
  27 F= -.10001056E+04 E0= -.10001056E+04  d E =-.100011E+04
  28 F= -.10002450E+04 E0= -.10002450E+04  d E =-.100024E+04
  29 F= -.10002176E+04 E0= -.10002176E+04  d E =-.100022E+04
  30 F= -.10002925E+04 E0= -.10002925E+04  d E =-.100029E+04
  31 F= -.10002997E+04 E0= -.10002997E+04  d E =-.100030E+04
  32 F= -.10003568E+04 E0= -.10003568E+04  d E =-.100036E+04
  33 F= -.10003593E+04 E0= -.10003593E+04  d E =-.100036E+04
  34 F= -.10003904E+04 E0= -.10003904E+04  d E =-.100039E+04
  35 F= -.10004203E+04 E0= -.10004203E+04  d E =-.100042E+04
  36 F= -.10004283E+04 E0= -.10004283E+04  d E =-.100043E+04
  37 F= -.10004315E+04 E0= -.10004315E+04  d E =-.100043E+04
  38 F= -.10004413E+04 E0= -.10004413E+04  d E =-.100044E+04
  39 F= -.99972187E+03 E0= -.99972187E+03  d E =-.999722E+03
  40 F= -.10004375E+04 E0= -.10004375E+04  d E =-.100044E+04
  41 F= -.10004195E+04 E0= -.10004195E+04  d E =-.100042E+04
  42 F= -.10004448E+04 E0= -.10004448E+04  d E =-.100044E+04
  43 F= -.10004488E+04 E0= -.10004488E+04  d E =-.100045E+04
  44 F= -.10004417E+04 E0= -.10004417E+04  d E =-.100044E+04
  45 F= -.10004535E+04 E0= -.10004535E+04  d E =-.100045E+04
  46 F= -.10002271E+04 E0= -.10002271E+04  d E =-.100023E+04
  47 F= -.10004516E+04 E0= -.10004516E+04  d E =-.100045E+04
  48 F= -.10002604E+04 E0= -.10002604E+04  d E =-.100026E+04
  49 F= -.10004440E+04 E0= -.10004440E+04  d E =-.100044E+04
  50 F= -.10002771E+04 E0= -.10002771E+04  d E =-.100028E+04
   1 F= -.10004464E+04 E0= -.10004464E+04  d E =-.303324E-15

       N       E                     dE             d eps       ncg     rms          rms(c)
DAV:   1    -0.100044641108E+04   -0.10004E+04   -0.32736E-04   480   0.456E-02    0.220E-02
DAV:   2    -0.100044641157E+04   -0.49309E-06   -0.75638E-05   465   0.249E-02    0.223E-02
DAV:   3    -0.100044641485E+04   -0.32787E-05   -0.33017E-05   465   0.151E-02
   1 F= -.10004464E+04 E0= -.10004464E+04  d E =-.303324E-15

  free  energy   TOTEN  =     -1000.44641485 eV
  energy  without entropy=    -1000.44641485  energy(sigma->0) =    -1000.44641485
```

It has 2 holes more than the nominal charges would give. It started from the neutral state's atoms. In 66 steps F fell by 1.33 eV, E0 ended at −1000.4464 eV, and the largest force ended at 0.452 eV/Å. Its electrons are even in number, and this run had no unpaired spins. The last 52 of those steps, a run of their own, and the second sampling of k took 69 min of wall time on 60 CPU cores.

Its atoms are F 1 to 88, Sc 89, Mo 90 to 101 and Hf 102 to 104. These are the relaxed atoms nearest to the defect, and any others that moved far.

| Atom | From the defect (Å) | Offset x, y, z (Å) | Moved (Å) |
|---|---|---|---|
| Sc89 (the defect's) | 0.00 | 0.00 0.00 0.00 | 1.71 |
| F26 | 1.94 | 1.94 0.04 −0.10 | 0.47 |
| F12 | 1.98 | −1.18 −1.47 0.62 | 0.96 |
| F87 | 2.04 | −1.38 −0.26 −1.48 | 1.03 |
| F81 | 2.17 | −1.40 1.29 1.03 | 0.70 |
| F44 | 2.19 | 0.68 −1.59 −1.35 | 0.72 |
| F30 | 2.26 | 0.50 −0.33 2.18 | 0.33 |
| F13 | 2.38 | 0.15 1.72 −1.63 | 1.12 |
| F14 | 2.75 | 1.15 2.23 1.12 | 0.20 |
| F11 | 2.98 | 0.70 0.99 −2.72 | 0.59 |
| F10 | 3.28 | 1.87 −2.55 0.88 | 0.20 |
| Hf104 | 3.29 | −2.60 −1.83 −0.83 | 0.20 |
| Hf102 | 3.30 | 2.55 −1.95 −0.76 | 0.10 |
| F70 | 3.59 | −3.56 0.10 −0.41 | 0.30 |
| F29 | 3.83 | −1.58 −1.53 3.14 | 0.44 |
| F19 | 4.21 | 1.99 3.36 −1.58 | 0.41 |
| F2 | 4.27 | −0.75 3.06 2.88 | 0.34 |
| F54 | 4.45 | −3.55 −2.61 0.59 | 0.35 |
| F82 | 4.55 | −2.76 1.59 3.25 | 0.70 |
| F33 | 5.78 | −0.51 −1.86 5.45 | 0.32 |

These pairs are much closer than any of their kind in the perfect crystal: F–F at 1.42 Å.

VASP's levels round the last filled one were these, in eV.

```
 k-point     1 :       0.2300   -0.2300    0.2920
  band No.  band energies     occupation
    395      -3.2249      2.00000
    396      -3.1810      2.00000
    397      -3.1105      2.00000
    398      -3.0706      2.00000
    399      -3.0190      2.00000
    400      -2.9214      2.00000
    401      -0.1270      0.00000
    402       0.1001      0.00000
    403       0.1708      0.00000
    404       0.3315      0.00000
    405       0.4609      0.00000
    406       0.4978      0.00000
```

The mean potential at the atoms differs from the perfect cell's so that +0.058 eV is added to each, and the perfect cell's highest filled level, −3.236 eV, is taken away. The shares are from VASP's projections on the atoms.

| Band | Level (eV) | Filling | Atoms spanned | Largest shares |
|---|---|---|---|---|
| 396 | 0.11 | 1.00 | 9.4 | F10 22%, F7 13%, F51 13% |
| 397 | 0.18 | 1.00 | 4 | F54 48%, F57 9%, F7 7% |
| 398 | 0.22 | 1.00 | 3.3 | F7 40%, F10 37%, F54 5% |
| 399 | 0.28 | 1.00 | 3.4 | F55 47%, F57 23%, F54 12% |
| 400 | 0.37 | 1.00 | 2.7 | F54 50%, F51 35% |
| 401 | 3.17 | 0.00 | 2.2 | F11 51%, F13 44%, Mo101 3% |
| 402 | 3.39 | 0.00 | 1.8 | Mo101 72%, F58 8%, F2 8% |
| 403 | 3.47 | 0.00 | 2 | Mo101 70%, F82 8%, F86 8% |
| 404 | 3.63 | 0.00 | 1.9 | Mo101 71%, F58 7%, F85 7% |
| 405 | 3.76 | 0.00 | 1.8 | Mo92 72%, F34 8%, F29 7% |
| 406 | 3.79 | 0.00 | 1.9 | Mo92 71%, F4 8%, F33 7% |

VASP's potentials at the atoms were these, in eV.

```
       1 -83.9575       2 -84.9303       3 -84.0022       4 -84.6429       5 -84.0600
       6 -84.1059       7 -82.5424       8 -84.0248       9 -84.5978      10 -82.6168
      11 -86.5043      12 -83.7999      13 -87.0439      14 -84.2479      15 -83.9801
      16 -83.9448      17 -83.9498      18 -83.9965      19 -84.0357      20 -83.9540
      21 -84.0950      22 -84.0297      23 -83.9887      24 -84.0803      25 -83.9672
      26 -83.5682      27 -84.0142      28 -83.9936      29 -84.5741      30 -84.4432
      31 -84.0683      32 -84.0591      33 -85.0458      34 -84.6302      35 -83.9883
      36 -83.9439      37 -84.2983      38 -84.3165      39 -83.9388      40 -83.8892
      41 -84.3685      42 -84.3364      43 -83.7634      44 -83.4980      45 -83.8983
      46 -84.5340      47 -83.9655      48 -84.0038      49 -83.9451      50 -84.0473
      51 -82.5146      52 -83.9772      53 -83.9134      54 -82.4386      55 -82.5538
      56 -83.6452      57 -82.6716      58 -85.0007      59 -83.9813      60 -84.0079
      61 -83.9398      62 -83.9800      63 -84.0213      64 -84.1034      65 -83.9446
      66 -83.9654      67 -84.0910      68 -84.0884      69 -83.9645      70 -83.5469
      71 -83.9483      72 -83.9239      73 -83.9750      74 -83.9460      75 -84.0280
      76 -84.0763      77 -83.9671      78 -83.9565      79 -83.9770      80 -83.9010
      81 -84.6946      82 -84.9926      83 -83.9447      84 -83.9142      85 -85.0131
      86 -85.5330      87 -83.4076      88 -83.6587      89 -55.8109      90 -81.6207
      91 -81.6235      92 -82.1833      93 -81.6153      94 -81.5309      95 -81.9201
      96 -81.5462      97 -81.6161      98 -81.5393      99 -81.5827     100 -81.5195
     101 -82.5611     102 -47.5745     103 -47.6441     104 -47.5611
```

F86, 5.9 Å away, lies 1.6 V from the far atoms' median. So the alignment leaves out F86.

The point-charge model gives +0.398 eV for the images. Beyond 5.01 Å the 61 remaining far atoms' potentials differ from the model's by +0.029 V, with a scatter of 0.179 V. So E_corr = 0.398 − (+1)(0.029) = +0.369 eV.

E_defect − E_perfect = −1000.4464 − (−1041.2238) = 40.777 eV.

With the second sampling of k the same atoms gave this.

```
   1 F= -.10004531E+04 E0= -.10004531E+04  d E =-.312907E-16
```

There the difference is −1000.4531 − (−1041.2293) = 40.776 eV. The error bar is √(0.001² + 0.179² + 0.013²), which is rounded to 0.18 eV.

Against the pure elements, with E_F = 0, E_f = 40.777 + (0.369) + (−44.977) − (−11.084) + (+1)(−4.252) = 3.00 ± 0.18 eV. It becomes 3.00 + (−20.61) − (−17.02) = −0.59 eV when F-rich and 3.00 + (−9.94) − (−9.02) = 2.08 eV when F-poor.

##### Charge +1, another start, with two parallel spins

VASP printed this energy after each step of the relaxation, in eV, and then these last iterations.

```
   1 F= -.99980949E+03 E0= -.99980384E+03  d E =-.113018E-01  mag=     2.0000
   1 F= -.99974786E+03 E0= -.99974143E+03  d E =-.999748E+03  mag=     2.0000
   2 F= -.99975810E+03 E0= -.99975233E+03  d E =-.999758E+03  mag=     2.0000
   3 F= -.99969219E+03 E0= -.99968547E+03  d E =-.999692E+03  mag=     2.0000
   4 F= -.99980309E+03 E0= -.99979672E+03  d E =-.999803E+03  mag=     2.0000
   5 F= -.99976835E+03 E0= -.99976208E+03  d E =-.999768E+03  mag=     2.0000
   6 F= -.99918730E+03 E0= -.99918143E+03  d E =-.999187E+03  mag=     2.0000
   7 F= -.99742926E+03 E0= -.99742495E+03  d E =-.997429E+03  mag=     2.0000
   8 F= -.99925889E+03 E0= -.99925356E+03  d E =-.999259E+03  mag=     2.0000
   9 F= -.99930957E+03 E0= -.99930464E+03  d E =-.999310E+03  mag=     2.0000
  10 F= -.99955053E+03 E0= -.99954491E+03  d E =-.999551E+03  mag=     2.0000
  11 F= -.99962241E+03 E0= -.99961612E+03  d E =-.999622E+03  mag=     2.0000
  12 F= -.99880052E+03 E0= -.99879469E+03  d E =-.998801E+03  mag=     2.0000
   1 F= -.99967069E+03 E0= -.99966463E+03  d E =-.121305E-01  mag=     2.0000
   1 F= -.99980981E+03 E0= -.99980429E+03  d E =-.110378E-01  mag=     2.0000

       N       E                     dE             d eps       ncg     rms          rms(c)
DAV:   1    -0.999809851226E+03   -0.99981E+03   -0.77693E-03  1088   0.124E-01    0.374E-01
DAV:   2    -0.999809848042E+03    0.31840E-05   -0.87079E-04   860   0.910E-02    0.351E-01
DAV:   3    -0.999809812022E+03    0.36020E-04   -0.36153E-04   896   0.557E-02
   1 F= -.99980981E+03 E0= -.99980429E+03  d E =-.110378E-01  mag=     2.0000

  free  energy   TOTEN  =      -999.80981202 eV
  energy  without entropy=     -999.79877426  energy(sigma->0) =     -999.80429314
```

It started from the neutral state's atoms. In 15 steps F fell by 0.00 eV, E0 ended at −999.8043 eV, and the largest force ended at 0.806 eV/Å. The cell's moment was held at 2.00 μB. The relaxation and the second sampling of k took 330 min of wall time on 16 CPU cores.

Its atoms are F 1 to 88, Sc 89, Mo 90 to 101 and Hf 102 to 104. These are the relaxed atoms nearest to the defect, and any others that moved far or hold much spin, with the moments that VASP found in their spheres.

| Atom | From the defect (Å) | Offset x, y, z (Å) | Moved (Å) | Moment (μB) |
|---|---|---|---|---|
| Sc89 (the defect's) | 0.00 | 0.00 0.00 0.00 | 0.35 | −0.04 |
| F13 | 1.98 | −0.47 1.92 0.15 | 0.58 | 0.47 |
| F26 | 1.99 | 1.64 0.00 1.13 | 0.18 | 0.01 |
| F11 | 2.00 | 0.57 1.25 −1.45 | 0.47 | 0.49 |
| F87 | 2.01 | −1.68 −0.74 −0.83 | 0.15 | 0.01 |
| F12 | 2.06 | −0.99 −0.98 1.52 | 0.15 | 0.00 |
| F44 | 2.07 | 0.94 −1.79 −0.44 | 0.16 | 0.00 |
| Hf102 | 3.26 | 2.54 −1.88 0.78 | 0.10 | −0.01 |
| Hf104 | 3.28 | −2.59 −1.89 0.70 | 0.11 | −0.01 |
| F43 | 3.48 | 3.32 −0.60 −0.83 | 0.05 | 0.00 |
| F70 | 3.54 | −3.39 0.14 1.00 | 0.04 | 0.01 |
| F59 | 3.69 | −1.82 2.36 −2.18 | 0.18 | 0.01 |
| F19 | 3.72 | 1.83 3.24 −0.04 | 0.21 | 0.01 |
| F14 | 3.79 | 0.96 2.46 2.72 | 0.03 | 0.00 |

These pairs are much closer than any of their kind in the perfect crystal: F–F at 2.03 Å.

VASP's levels round the last filled one were these, in eV.

```
 spin component 1
 k-point     1 :       0.2300   -0.2300    0.2920
  band No.  band energies     occupation
    396      -3.6547      1.00000
    397      -3.6411      1.00000
    398      -3.6264      1.00000
    399      -3.6172      1.00000
    400      -3.6095      1.00000
    401      -3.5948      1.00000
    402       0.8369      0.00000
    403       0.8507      0.00000
    404       0.8658      0.00000
    405       0.8988      0.00000
    406       0.9296      0.00000
    407       0.9430      0.00000
 spin component 2
 k-point     1 :       0.2300   -0.2300    0.2920
  band No.  band energies     occupation
    394      -3.6076      1.00000
    395      -3.5968      1.00000
    396      -3.5869      0.99999
    397      -3.5713      0.99944
    398      -3.5520      0.97054
    399      -3.5326      0.69834
    400      -3.5191      0.33169
    401      -1.3848      0.00000
    402       0.8365      0.00000
    403       0.8560      0.00000
    404       0.8670      0.00000
    405       0.8981      0.00000
```

The mean potential at the atoms differs from the perfect cell's so that +0.058 eV is added to each, and the perfect cell's highest filled level, −3.236 eV, is taken away. The shares are from VASP's projections on the atoms.

| Spin | Band | Level (eV) | Filling | Atoms spanned | Largest shares |
|---|---|---|---|---|---|
| up | 401 | −0.30 | 1.00 | 31.3 | F33 6%, F9 5%, F40 5% |
| up | 402 | 4.13 | 0.00 | 2 | Mo99 69%, F72 6%, F71 6% |
| down | 399 | −0.24 | 0.70 | 16.1 | F51 14%, F54 13%, F10 10% |
| down | 400 | −0.22 | 0.33 | 27.8 | F55 9%, F57 9%, F7 6% |
| down | 401 | 1.91 | 0.00 | 2.1 | F11 50%, F13 48% |

The orbital that holds the hole, or part of it, spans 16.1 atoms and lies near the valence band's edge, so the hole has gone to the band. Another start for this charge left no carrier in a band, and that one counts as the defect's own state. Its cell's energy is 0.64 eV lower than this.

##### Charge 0

VASP printed this energy after each step of the relaxation, in eV, and then these last iterations.

```
   1 F= -.10021360E+04 E0= -.10021341E+04  d E =-.375845E-02  mag=     1.0000
   1 F= -.10024693E+04 E0= -.10024693E+04  d E =-.100247E+04  mag=     1.0000
   2 F= -.10026626E+04 E0= -.10026626E+04  d E =-.100266E+04  mag=     1.0000
   3 F= -.10027184E+04 E0= -.10027184E+04  d E =-.100272E+04  mag=     1.0000
   4 F= -.10027633E+04 E0= -.10027633E+04  d E =-.100276E+04  mag=     1.0000
   5 F= -.10027699E+04 E0= -.10027699E+04  d E =-.100277E+04  mag=     1.0000
   6 F= -.10027959E+04 E0= -.10027959E+04  d E =-.100280E+04  mag=     1.0000
   7 F= -.10028027E+04 E0= -.10028027E+04  d E =-.100280E+04  mag=     1.0000
   8 F= -.10028462E+04 E0= -.10028462E+04  d E =-.100285E+04  mag=     1.0000
   9 F= -.10028977E+04 E0= -.10028977E+04  d E =-.100290E+04  mag=     1.0000
  10 F= -.10029738E+04 E0= -.10029738E+04  d E =-.100297E+04  mag=     1.0000
  11 F= -.10031078E+04 E0= -.10031078E+04  d E =-.100311E+04  mag=     1.0000
  12 F= -.10031439E+04 E0= -.10031439E+04  d E =-.100314E+04  mag=     1.0000
  13 F= -.10031498E+04 E0= -.10031498E+04  d E =-.100315E+04  mag=     1.0000
  14 F= -.10031672E+04 E0= -.10031672E+04  d E =-.100317E+04  mag=     1.0000
  15 F= -.10031873E+04 E0= -.10031873E+04  d E =-.100319E+04  mag=     1.0000
  16 F= -.10032038E+04 E0= -.10032038E+04  d E =-.100320E+04  mag=     1.0000
  17 F= -.10032087E+04 E0= -.10032087E+04  d E =-.100321E+04  mag=     1.0000
  18 F= -.10032093E+04 E0= -.10032093E+04  d E =-.100321E+04  mag=     1.0000
  19 F= -.10028003E+04 E0= -.10028003E+04  d E =-.100280E+04  mag=     1.0000
  20 F= -.10032035E+04 E0= -.10032035E+04  d E =-.100320E+04  mag=     1.0000
  21 F= -.10032025E+04 E0= -.10032025E+04  d E =-.100320E+04  mag=     1.0000
  22 F= -.10032105E+04 E0= -.10032105E+04  d E =-.100321E+04  mag=     1.0000
  23 F= -.10029494E+04 E0= -.10029494E+04  d E =-.100295E+04  mag=     1.0000
  24 F= -.10032076E+04 E0= -.10032076E+04  d E =-.100321E+04  mag=     1.0000
   1 F= -.10032095E+04 E0= -.10032095E+04  d E =-.954864E-16  mag=     1.0000

       N       E                     dE             d eps       ncg     rms          rms(c)
DAV:   1    -0.100320948312E+04   -0.10032E+04   -0.15705E-04   912   0.243E-02    0.240E-02
DAV:   2    -0.100320948594E+04   -0.28229E-05   -0.38954E-05   928   0.219E-02    0.147E-02
DAV:   3    -0.100320948753E+04   -0.15898E-05   -0.16970E-05   920   0.995E-03
   1 F= -.10032095E+04 E0= -.10032095E+04  d E =-.954864E-16  mag=     1.0000

  free  energy   TOTEN  =     -1003.20948753 eV
  energy  without entropy=    -1003.20948753  energy(sigma->0) =    -1003.20948753
```

It has 1 hole more than the nominal charges would give. It started from PET-MAD's structure, with the bonds round one or two ions bent to hold the extra charge, slightly shaken. In 26 steps F fell by 1.07 eV, E0 ended at −1003.2095 eV, and the largest force ended at 0.242 eV/Å. The cell's moment is 1.00 μB. The relaxation and the second sampling of k took 87 min of wall time on 16 CPU cores.

Its atoms are F 1 to 88, Sc 89, Mo 90 to 101 and Hf 102 to 104. These are the relaxed atoms nearest to the defect, and any others that moved far or hold much spin, with the moments that VASP found in their spheres.

| Atom | From the defect (Å) | Offset x, y, z (Å) | Moved (Å) | Moment (μB) |
|---|---|---|---|---|
| Sc89 (the defect's) | 0.00 | 0.00 0.00 0.00 | 0.35 | −0.03 |
| F13 | 1.98 | −0.47 1.92 0.15 | 0.58 | 0.47 |
| F26 | 1.99 | 1.64 0.00 1.13 | 0.18 | 0.00 |
| F11 | 2.00 | 0.57 1.25 −1.45 | 0.47 | 0.48 |
| F87 | 2.01 | −1.68 −0.74 −0.83 | 0.15 | 0.00 |
| F12 | 2.06 | −0.99 −0.98 1.52 | 0.15 | 0.00 |
| F44 | 2.07 | 0.94 −1.79 −0.44 | 0.16 | 0.00 |
| Hf102 | 3.26 | 2.54 −1.88 0.78 | 0.10 | 0.00 |
| Hf104 | 3.28 | −2.59 −1.89 0.70 | 0.11 | 0.00 |
| F43 | 3.48 | 3.32 −0.60 −0.83 | 0.05 | 0.00 |
| F70 | 3.54 | −3.39 0.14 1.00 | 0.04 | 0.00 |
| F59 | 3.69 | −1.82 2.36 −2.18 | 0.18 | 0.00 |
| F19 | 3.72 | 1.83 3.24 −0.04 | 0.21 | 0.00 |
| F14 | 3.79 | 0.96 2.46 2.72 | 0.03 | 0.00 |

These pairs are much closer than any of their kind in the perfect crystal: F–F at 2.03 Å.

VASP's levels round the last filled one were these, in eV.

```
 spin component 1
 k-point     1 :       0.2300   -0.2300    0.2920
  band No.  band energies     occupation
    396      -3.4265      1.00000
    397      -3.4034      1.00000
    398      -3.3522      1.00000
    399      -3.2109      1.00000
    400      -3.1461      1.00000
    401      -3.1344      1.00000
    402       0.8367      0.00000
    403       0.8495      0.00000
    404       0.8633      0.00000
    405       0.8757      0.00000
    406       0.8865      0.00000
    407       0.8899      0.00000
 spin component 2
 k-point     1 :       0.2300   -0.2300    0.2920
  band No.  band energies     occupation
    395      -3.4242      1.00000
    396      -3.4024      1.00000
    397      -3.3512      1.00000
    398      -3.2108      1.00000
    399      -3.1457      1.00000
    400      -3.1338      1.00000
    401      -1.3198      0.00000
    402       0.8375      0.00000
    403       0.8506      0.00000
    404       0.8638      0.00000
    405       0.8767      0.00000
    406       0.8866      0.00000
```

The mean potential at the atoms differs from the perfect cell's so that +0.015 eV is added to each, and the perfect cell's highest filled level, −3.236 eV, is taken away. The shares are from VASP's projections on the atoms.

| Spin | Band | Level (eV) | Filling | Atoms spanned | Largest shares |
|---|---|---|---|---|---|
| up | 400 | 0.11 | 1.00 | 4.9 | F7 32%, F10 27%, F51 13% |
| up | 401 | 0.12 | 1.00 | 4.8 | F51 31%, F54 28%, F7 14% |
| up | 402 | 4.09 | 0.00 | 6.2 | Mo101 27%, Mo99 27%, Mo90 11% |
| down | 399 | 0.11 | 1.00 | 4.8 | F7 32%, F10 27%, F51 13% |
| down | 400 | 0.12 | 1.00 | 4.7 | F51 32%, F54 29%, F7 14% |
| down | 401 | 1.93 | 0.00 | 2.1 | F11 50%, F13 49% |

E_defect − E_perfect = −1003.2095 − (−1041.2238) = 38.014 eV.

With the second sampling of k the same atoms gave this.

```
   1 F= -.10032154E+04 E0= -.10032154E+04  d E =-.549912E-12  mag=     1.0000
```

There the difference is −1003.2154 − (−1041.2293) = 38.014 eV. The error bar is √(0.000² + 0.006²), which is rounded to 0.01 eV.

Against the pure elements, with E_F = 0, E_f = 38.014 + (−44.977) − (−11.084) = 4.12 ± 0.01 eV. It becomes 4.12 + (−20.61) − (−17.02) = 0.53 eV when F-rich and 4.12 + (−9.94) − (−9.02) = 3.20 eV when F-poor.

##### Charge −1

VASP printed this energy after each step of the relaxation, in eV, and then these last iterations.

```
   1 F= -.10047466E+04 E0= -.10047466E+04  d E =-.522621E-40
   1 F= -.10039167E+04 E0= -.10039167E+04  d E =-.100392E+04
   2 F= -.10051854E+04 E0= -.10051854E+04  d E =-.100519E+04
   3 F= -.10051500E+04 E0= -.10051500E+04  d E =-.100515E+04
   4 F= -.10052637E+04 E0= -.10052637E+04  d E =-.100526E+04
   5 F= -.10052625E+04 E0= -.10052625E+04  d E =-.100526E+04
   6 F= -.10052738E+04 E0= -.10052738E+04  d E =-.100527E+04
   7 F= -.10052740E+04 E0= -.10052740E+04  d E =-.100527E+04
   8 F= -.10052751E+04 E0= -.10052751E+04  d E =-.100528E+04
   9 F= -.10052751E+04 E0= -.10052751E+04  d E =-.100528E+04
  10 F= -.10052753E+04 E0= -.10052753E+04  d E =-.100528E+04
  11 F= -.10052745E+04 E0= -.10052745E+04  d E =-.100527E+04
  12 F= -.10052756E+04 E0= -.10052756E+04  d E =-.100528E+04
  13 F= -.10052752E+04 E0= -.10052752E+04  d E =-.100528E+04
   1 F= -.10052758E+04 E0= -.10052758E+04  d E =-.107170E-20

       N       E                     dE             d eps       ncg     rms          rms(c)
...
DAV:   3    -0.100528287368E+04    0.18695E-01   -0.48531E-02  1128   0.811E-01    0.482E-01
DAV:   4    -0.100527798950E+04    0.48842E-02   -0.23930E-02  1064   0.475E-01    0.281E-01
DAV:   5    -0.100527646196E+04    0.15275E-02   -0.55948E-03  1032   0.234E-01    0.112E-01
DAV:   6    -0.100527609915E+04    0.36281E-03   -0.98268E-04   664   0.120E-01    0.623E-02
DAV:   7    -0.100527588737E+04    0.21178E-03   -0.42597E-04   504   0.102E-01    0.385E-02
DAV:   8    -0.100527578008E+04    0.10729E-03   -0.11803E-03   784   0.132E-01
   1 F= -.10052758E+04 E0= -.10052758E+04  d E =-.107170E-20

  free  energy   TOTEN  =     -1005.27578008 eV
  energy  without entropy=    -1005.27578008  energy(sigma->0) =    -1005.27578008
```

At this charge every ion could keep its nominal one. It started from the perfect crystal's positions, slightly shaken. In 15 steps F fell by 0.53 eV, E0 ended at −1005.2758 eV, and the largest force ended at 0.034 eV/Å. Its electrons are even in number, and this run had no unpaired spins. The relaxation and the second sampling of k took 31 min of wall time on 16 CPU cores.

Its atoms are F 1 to 88, Sc 89, Mo 90 to 101 and Hf 102 to 104. These are the relaxed atoms nearest to the defect, and any others that moved far.

| Atom | From the defect (Å) | Offset x, y, z (Å) | Moved (Å) |
|---|---|---|---|
| Sc89 (the defect's) | 0.00 | 0.00 0.00 0.00 | 0.06 |
| F13 | 1.87 | −0.87 1.49 0.72 | 0.06 |
| F11 | 1.87 | 0.87 0.59 −1.55 | 0.06 |
| F26 | 2.07 | 1.68 −0.23 1.19 | 0.04 |
| F87 | 2.07 | −1.68 −0.98 −0.71 | 0.04 |
| F12 | 2.26 | −0.84 −1.30 1.65 | 0.06 |
| F44 | 2.27 | 0.84 −2.08 −0.31 | 0.06 |
| F59 | 3.25 | −1.78 1.92 −1.93 | 0.06 |
| F19 | 3.25 | 1.78 2.73 0.07 | 0.06 |
| Hf104 | 3.34 | −2.42 −2.15 0.83 | 0.10 |
| Hf102 | 3.34 | 2.42 −2.14 0.86 | 0.10 |
| F43 | 3.60 | 3.39 −0.99 −0.75 | 0.04 |
| F70 | 3.61 | −3.39 −0.21 1.22 | 0.04 |
| F14 | 3.71 | 0.98 2.09 2.90 | 0.01 |

VASP's levels round the last filled one were these, in eV.

```
 k-point     1 :       0.2300   -0.2300    0.2920
  band No.  band energies     occupation
    396      -2.4692      2.00000
    397      -2.4343      2.00000
    398      -2.2235      2.00000
    399      -2.0403      2.00000
    400      -2.0128      2.00000
    401      -1.7302      2.00000
    402       0.7166      0.00000
    403       0.7268      0.00000
    404       0.7357      0.00000
    405       0.7441      0.00000
    406       0.7485      0.00000
    407       0.7566      0.00000
```

The mean potential at the atoms differs from the perfect cell's so that +0.003 eV is added to each, and the perfect cell's highest filled level, −3.236 eV, is taken away. The shares are from VASP's projections on the atoms.

| Band | Level (eV) | Filling | Atoms spanned | Largest shares |
|---|---|---|---|---|
| 396 | 0.77 | 1.00 | 3.4 | F11 38%, F13 35%, Sc89 16% |
| 397 | 0.81 | 1.00 | 3.3 | F13 40%, F11 36%, Sc89 12% |
| 398 | 1.02 | 1.00 | 2.7 | F11 43%, F13 43%, Sc89 8% |
| 399 | 1.20 | 1.00 | 2.5 | F11 46%, F13 42%, Sc89 4% |
| 400 | 1.23 | 1.00 | 2.5 | F13 46%, F11 43%, Sc89 3% |
| 401 | 1.51 | 1.00 | 2.2 | F13 48%, F11 47% |
| 402 | 3.96 | 0.00 | 9.3 | Mo98 26%, Mo92 10%, Mo100 8% |
| 403 | 3.97 | 0.00 | 12.6 | Mo98 17%, Mo92 14%, Mo93 10% |
| 404 | 3.98 | 0.00 | 10.5 | Mo98 25%, Mo95 9%, Mo92 9% |
| 405 | 3.98 | 0.00 | 13.2 | Mo95 17%, Mo92 14%, Mo101 8% |
| 406 | 3.99 | 0.00 | 11.5 | Mo100 20%, Mo94 12%, Mo98 12% |
| 407 | 4.00 | 0.00 | 14 | Mo100 15%, Mo95 11%, Mo94 10% |

VASP's potentials at the atoms were these, in eV.

```
       1 -84.2793       2 -84.2801       3 -84.3201       4 -84.3492       5 -84.2034
       6 -84.1206       7 -82.2839       8 -84.3080       9 -84.2955      10 -82.4947
      11 -81.1073      12 -82.9610      13 -81.1044      14 -84.3311      15 -84.2659
      16 -84.3225      17 -84.3389      18 -84.3241      19 -84.2683      20 -84.2248
      21 -84.2167      22 -84.2736      23 -84.2385      24 -84.1090      25 -84.3334
      26 -82.7768      27 -84.2953      28 -84.2847      29 -84.3334      30 -84.3398
      31 -84.3602      32 -84.3476      33 -84.2866      34 -84.3072      35 -84.3500
      36 -84.3294      37 -84.3407      38 -84.2746      39 -84.2946      40 -84.2780
      41 -84.3479      42 -84.2812      43 -83.4839      44 -82.9652      45 -84.2965
      46 -84.2748      47 -84.2848      48 -84.3753      49 -84.2686      50 -84.0995
      51 -82.4917      52 -84.2809      53 -84.3055      54 -82.2887      55 -82.5708
      56 -83.4483      57 -82.5663      58 -84.2969      59 -84.2674      60 -84.2934
      61 -84.3453      62 -84.3342      63 -84.2519      64 -84.1320      65 -84.2747
      66 -84.2697      67 -84.1368      68 -84.1336      69 -84.3406      70 -83.4807
      71 -84.2456      72 -84.2412      73 -84.3470      74 -84.3610      75 -84.3364
      76 -84.3271      77 -84.3136      78 -84.3389      79 -84.3623      80 -84.3344
      81 -84.3272      82 -84.2248      83 -84.3181      84 -84.2750      85 -84.3371
      86 -84.2248      87 -82.7748      88 -83.4468      89 -53.1204      90 -81.8526
      91 -81.7717      92 -81.9022      93 -81.9047      94 -81.8947      95 -81.8894
      96 -81.8824      97 -81.7684      98 -81.9253      99 -81.8739     100 -81.9060
     101 -81.8590     102 -47.2922     103 -47.5358     104 -47.2903
```

The point-charge model gives +0.398 eV for the images. Beyond 5.01 Å the 66 far atoms' potentials differ from the model's by +0.016 V, with a scatter of 0.085 V. So E_corr = 0.398 − (−1)(0.016) = +0.414 eV.

E_defect − E_perfect = −1005.2758 − (−1041.2238) = 35.948 eV.

With the second sampling of k the same atoms gave this.

```
   1 F= -.10052815E+04 E0= -.10052815E+04  d E =-.751248E-26
```

There the difference is −1005.2815 − (−1041.2293) = 35.948 eV. The error bar is √(0.000² + 0.085² + 0.001²), which is rounded to 0.09 eV.

Against the pure elements, with E_F = 0, E_f = 35.948 + (0.414) + (−44.977) − (−11.084) + (−1)(−4.252) = 6.72 ± 0.09 eV. It becomes 6.72 + (−20.61) − (−17.02) = 3.13 eV when F-rich and 6.72 + (−9.94) − (−9.02) = 5.80 eV when F-poor.

##### Its transition levels

Its lowest states cross where E_F = (4.12 − (3.00))/1 = 1.12 eV, from +1 to 0 and E_F = (6.72 − (4.12))/1 = 2.60 eV, from 0 to −1.

#### The Nb-on-Mo substitute, on site Mo2

##### Charge +1, with two parallel spins

VASP printed this energy after each step of the relaxation, in eV, and then these last iterations.

```
   1 F= -.10364932E+04 E0= -.10364880E+04  d E =-.104082E-01  mag=     2.0000
   1 F= -.10365006E+04 E0= -.10364950E+04  d E =-.103650E+04  mag=     2.0000
   2 F= -.10365396E+04 E0= -.10365346E+04  d E =-.103654E+04  mag=     2.0000
   3 F= -.10357801E+04 E0= -.10357744E+04  d E =-.103578E+04  mag=     2.0000
   4 F= -.10363535E+04 E0= -.10363478E+04  d E =-.103635E+04  mag=     2.0000
   5 F= -.10355167E+04 E0= -.10355108E+04  d E =-.103552E+04  mag=     2.0000
   6 F= -.10362803E+04 E0= -.10362752E+04  d E =-.103628E+04  mag=     2.0000
   7 F= -.10363126E+04 E0= -.10363073E+04  d E =-.103631E+04  mag=     2.0000
   8 F= -.10363098E+04 E0= -.10363045E+04  d E =-.103631E+04  mag=     2.0000
   9 F= -.10362666E+04 E0= -.10362606E+04  d E =-.103627E+04  mag=     2.0000
  10 F= -.10359111E+04 E0= -.10359050E+04  d E =-.103591E+04  mag=     2.0000
  11 F= -.10363275E+04 E0= -.10363223E+04  d E =-.103633E+04  mag=     2.0000
  12 F= -.10362889E+04 E0= -.10362849E+04  d E =-.103629E+04  mag=     2.0000
   1 F= -.10363074E+04 E0= -.10363032E+04  d E =-.844041E-02  mag=     2.0000
   1 F= -.10365500E+04 E0= -.10365446E+04  d E =-.108038E-01  mag=     2.0000

       N       E                     dE             d eps       ncg     rms          rms(c)
DAV:   1    -0.103657025854E+04   -0.10366E+04   -0.17705E-01  1992   0.330E-01    0.484E+00
DAV:   2    -0.103656964919E+04    0.60935E-03   -0.16517E-02  1340   0.270E-01    0.462E+00
DAV:   3    -0.103655611872E+04    0.13530E-01   -0.14813E-02   928   0.131E-01    0.266E+00
DAV:   4    -0.103654857591E+04    0.75428E-02   -0.38418E-02  1112   0.151E-01    0.968E-01
DAV:   5    -0.103654999271E+04   -0.14168E-02   -0.80043E-03  1128   0.137E-01
   1 F= -.10365500E+04 E0= -.10365446E+04  d E =-.108038E-01  mag=     2.0000

  free  energy   TOTEN  =     -1036.54999271 eV
  energy  without entropy=    -1036.53918896  energy(sigma->0) =    -1036.54459083
```

It started from the neutral state's atoms. In 15 steps F fell by 0.06 eV, E0 ended at −1036.5446 eV, and the largest force ended at 0.390 eV/Å. The relaxation hadn't ended, with about 0.10 eV still to gain, so the energy is an upper bound. The cell's moment was held at 2.00 μB. The relaxation and the second sampling of k took 356 min of wall time on 16 CPU cores.

Its atoms are F 1 to 88, Nb 89, Mo 90 to 100 and Hf 101 to 104. These are the relaxed atoms nearest to the defect, and any others that moved far or hold much spin, with the moments that VASP found in their spheres.

| Atom | From the defect (Å) | Offset x, y, z (Å) | Moved (Å) | Moment (μB) |
|---|---|---|---|---|
| Nb89 (the defect's) | 0.00 | 0.00 0.00 0.00 | 0.53 | −0.02 |
| F64 | 1.85 | 1.48 0.67 0.88 | 0.31 | 0.01 |
| F24 | 1.85 | 0.40 0.63 −1.69 | 0.59 | 0.02 |
| F6 | 1.86 | −1.09 1.45 0.44 | 0.62 | 0.01 |
| F15 | 2.01 | 0.93 −1.76 −0.32 | 0.79 | 0.02 |
| F19 | 2.02 | −1.11 −1.15 1.23 | 0.75 | 0.00 |
| F23 | 2.17 | −1.66 −0.74 −1.19 | 0.79 | 0.54 |
| F57 | 3.14 | 1.61 −1.72 2.08 | 0.25 | 0.09 |
| F11 | 3.33 | −1.97 −2.60 −0.67 | 0.26 | 0.36 |
| F67 | 3.56 | 3.31 0.06 −1.31 | 0.05 | 0.01 |
| F41 | 3.58 | 0.46 0.20 3.54 | 0.08 | 0.01 |
| F79 | 3.69 | 1.58 3.30 −0.48 | 0.15 | 0.00 |
| F47 | 3.84 | 0.83 2.85 2.43 | 0.01 | 0.01 |
| F20 | 3.85 | −3.70 0.84 0.66 | 0.06 | 0.00 |
| Hf101 | 4.02 | −2.48 −2.91 1.24 | 0.34 | 0.00 |
| F55 | 4.26 | 3.37 −2.56 −0.45 | 0.20 | 0.15 |
| F7 | 5.45 | 0.59 5.28 1.22 | 0.11 | 0.11 |
| F10 | 6.99 | −1.03 −5.96 3.51 | 0.05 | 0.10 |
| Hf104 | 7.29 | 4.93 −5.05 1.82 | 0.31 | −0.02 |

These pairs are much closer than any of their kind in the perfect crystal: F–F at 1.96 Å.

VASP's levels round the last filled one were these, in eV.

```
 spin component 1
 k-point     1 :       0.2300   -0.2300    0.2920
  band No.  band energies     occupation
    395      -3.6323      1.00000
    396      -3.6132      1.00000
    397      -3.5932      1.00000
    398      -3.5887      1.00000
    399      -3.5703      1.00000
    400      -3.5478      1.00000
    401       0.9022      0.00000
    402       0.9153      0.00000
    403       0.9235      0.00000
    404       0.9310      0.00000
    405       0.9340      0.00000
    406       0.9419      0.00000
 spin component 2
 k-point     1 :       0.2300   -0.2300    0.2920
  band No.  band energies     occupation
    393      -3.5831      1.00000
    394      -3.5614      1.00000
    395      -3.5496      1.00000
    396      -3.4844      1.00000
    397      -3.4442      0.96542
    398      -3.4270      0.72393
    399      -3.4116      0.31065
    400      -1.7408      0.00000
    401       0.9022      0.00000
    402       0.9176      0.00000
    403       0.9266      0.00000
    404       0.9325      0.00000
```

The mean potential at the atoms differs from the perfect cell's so that +0.085 eV is added to each, and the perfect cell's highest filled level, −3.236 eV, is taken away. The shares are from VASP's projections on the atoms.

| Spin | Band | Level (eV) | Filling | Atoms spanned | Largest shares |
|---|---|---|---|---|---|
| up | 400 | −0.23 | 1.00 | 12.3 | F85 14%, F81 14%, F82 12% |
| up | 401 | 4.22 | 0.00 | 4.7 | Mo98 36%, Mo96 27%, Mo94 4% |
| down | 398 | −0.11 | 0.72 | 7.5 | F7 24%, F10 24%, F55 8% |
| down | 399 | −0.09 | 0.31 | 12.6 | F55 18%, F57 13%, F54 9% |
| down | 400 | 1.58 | 0.00 | 2.3 | F23 55%, F11 36% |

The orbital that holds the hole, or part of it, spans 7.5 atoms and lies near the valence band's edge, so the hole has gone to the band. From this start the defect doesn't localise that carrier, so this isn't counted as a charge state of its own. The carrier is taken as free, which leaves out any weaker binding.

##### Charge +1, another start

VASP printed this energy after each step of the relaxation, in eV, and then these last iterations.

```
   1 F= -.10358690E+04 E0= -.10358601E+04  d E =-.178022E-01
   1 F= -.10354448E+04 E0= -.10354345E+04  d E =-.103544E+04
   2 F= -.10356085E+04 E0= -.10355994E+04  d E =-.103561E+04
   3 F= -.10349502E+04 E0= -.10349407E+04  d E =-.103495E+04
   4 F= -.10349735E+04 E0= -.10349620E+04  d E =-.103497E+04
   5 F= -.10350628E+04 E0= -.10350519E+04  d E =-.103506E+04
   6 F= -.10327594E+04 E0= -.10327479E+04  d E =-.103276E+04
   7 F= -.10255993E+04 E0= -.10255883E+04  d E =-.102560E+04
   8 F= -.10169923E+04 E0= -.10169802E+04  d E =-.101699E+04
   9 F= -.10294150E+04 E0= -.10294037E+04  d E =-.102942E+04
  10 F= -.10313582E+04 E0= -.10313453E+04  d E =-.103136E+04
  11 F= -.10312594E+04 E0= -.10312503E+04  d E =-.103126E+04
  12 F= -.10277617E+04 E0= -.10277543E+04  d E =-.102776E+04
   1 F= -.10328408E+04 E0= -.10328296E+04  d E =-.223744E-01
   1 F= -.10358678E+04 E0= -.10358586E+04  d E =-.183663E-01

       N       E                     dE             d eps       ncg     rms          rms(c)
...
DAV:   3    -0.103587095702E+04   -0.66156E-02   -0.16147E-02   640   0.209E-01    0.221E+00
DAV:   4    -0.103586666391E+04    0.42931E-02   -0.84612E-03   452   0.979E-02    0.564E-01
DAV:   5    -0.103586975759E+04   -0.30937E-02   -0.12877E-02   488   0.863E-02    0.189E+00
DAV:   6    -0.103586626769E+04    0.34899E-02   -0.90096E-03   476   0.865E-02    0.431E-01
DAV:   7    -0.103586858562E+04   -0.23179E-02   -0.36204E-03   488   0.701E-02    0.105E+00
DAV:   8    -0.103586777506E+04    0.81056E-03   -0.12106E-03   464   0.544E-02
   1 F= -.10358678E+04 E0= -.10358586E+04  d E =-.183663E-01

  free  energy   TOTEN  =     -1035.86777506 eV
  energy  without entropy=    -1035.84940872  energy(sigma->0) =    -1035.85859189
```

It started from the neutral state's atoms. In 15 steps F fell by 0.00 eV, E0 ended at −1035.8586 eV, and the largest force ended at 0.545 eV/Å. Its electrons are even in number, and this run had no unpaired spins. The relaxation and the second sampling of k took 377 min of wall time on 16 CPU cores.

Its atoms are F 1 to 88, Nb 89, Mo 90 to 100 and Hf 101 to 104. These are the relaxed atoms nearest to the defect, and any others that moved far.

| Atom | From the defect (Å) | Offset x, y, z (Å) | Moved (Å) |
|---|---|---|---|
| Nb89 (the defect's) | 0.00 | 0.00 0.00 0.00 | 0.53 |
| F64 | 1.84 | 1.48 0.68 0.87 | 0.29 |
| F24 | 1.85 | 0.40 0.64 −1.69 | 0.59 |
| F6 | 1.86 | −1.08 1.45 0.43 | 0.63 |
| F15 | 1.98 | 0.91 −1.73 −0.35 | 0.73 |
| F19 | 2.01 | −1.11 −1.14 1.22 | 0.74 |
| F23 | 2.18 | −1.67 −0.72 −1.20 | 0.78 |
| F57 | 3.13 | 1.62 −1.72 2.06 | 0.24 |
| F11 | 3.32 | −1.96 −2.59 −0.67 | 0.26 |
| F67 | 3.57 | 3.32 0.06 −1.32 | 0.06 |
| F41 | 3.57 | 0.47 0.20 3.54 | 0.09 |
| F79 | 3.69 | 1.58 3.29 −0.48 | 0.16 |
| F47 | 3.83 | 0.84 2.85 2.43 | 0.02 |
| F20 | 3.84 | −3.69 0.83 0.65 | 0.06 |
| Hf101 | 4.05 | −2.49 −2.94 1.25 | 0.31 |

These pairs are much closer than any of their kind in the perfect crystal: F–F at 1.96 Å.

VASP's levels round the last filled one were these, in eV.

```
 k-point     1 :       0.2300   -0.2300    0.2920
  band No.  band energies     occupation
    394      -3.6208      2.00000
    395      -3.5983      2.00000
    396      -3.5681      1.99999
    397      -3.5534      1.99950
    398      -3.5307      1.94012
    399      -3.5161      1.60412
    400      -3.4936      0.45626
    401       0.9049      0.00000
    402       0.9236      0.00000
    403       0.9300      0.00000
    404       0.9438      0.00000
    405       0.9487      0.00000
```

The mean potential at the atoms differs from the perfect cell's so that +0.092 eV is added to each, and the perfect cell's highest filled level, −3.236 eV, is taken away. The shares are from VASP's projections on the atoms.

| Band | Level (eV) | Filling | Atoms spanned | Largest shares |
|---|---|---|---|---|
| 399 | −0.19 | 0.80 | 20 | F54 11%, F51 10%, F57 8% |
| 400 | −0.17 | 0.23 | 4.4 | F23 37%, F11 29%, F24 3% |

The orbital that holds the hole, or part of it, spans 20 atoms and lies near the valence band's edge, so the hole has gone to the band. From this start the defect doesn't localise that carrier, so this isn't counted as a charge state of its own. The carrier is taken as free, which leaves out any weaker binding.

##### Charge 0

VASP printed this energy after each step of the relaxation, in eV, and then these last iterations.

```
   1 F= -.10375415E+04 E0= -.10375378E+04  d E =-.741292E-02  mag=     1.0000
   1 F= -.10381226E+04 E0= -.10381170E+04  d E =-.103812E+04  mag=     1.0000
   2 F= -.10375453E+04 E0= -.10375430E+04  d E =-.103755E+04  mag=     1.0000
   3 F= -.10387771E+04 E0= -.10387739E+04  d E =-.103878E+04  mag=     1.0000
   4 F= -.10391279E+04 E0= -.10391248E+04  d E =-.103913E+04  mag=     1.0000
   5 F= -.10393169E+04 E0= -.10393130E+04  d E =-.103932E+04  mag=     1.0000
   6 F= -.10392833E+04 E0= -.10392803E+04  d E =-.103928E+04  mag=     1.0000
   7 F= -.10389082E+04 E0= -.10389070E+04  d E =-.103891E+04  mag=     1.0000
   8 F= -.10395288E+04 E0= -.10395284E+04  d E =-.103953E+04  mag=     1.0000
   9 F= -.10396768E+04 E0= -.10396768E+04  d E =-.103968E+04  mag=     1.0000
  10 F= -.10396977E+04 E0= -.10396977E+04  d E =-.103970E+04  mag=     1.0000
  11 F= -.10397203E+04 E0= -.10397203E+04  d E =-.103972E+04  mag=     1.0000
  12 F= -.10398025E+04 E0= -.10398025E+04  d E =-.103980E+04  mag=     1.0000
  13 F= -.10398200E+04 E0= -.10398200E+04  d E =-.103982E+04  mag=     1.0000
  14 F= -.10398357E+04 E0= -.10398357E+04  d E =-.103984E+04  mag=     1.0000
  15 F= -.10398423E+04 E0= -.10398423E+04  d E =-.103984E+04  mag=     1.0000
  16 F= -.10398498E+04 E0= -.10398498E+04  d E =-.103985E+04  mag=     1.0000
  17 F= -.10398527E+04 E0= -.10398527E+04  d E =-.103985E+04  mag=     1.0000
  18 F= -.10389981E+04 E0= -.10389981E+04  d E =-.103900E+04  mag=     1.0000
  19 F= -.10398489E+04 E0= -.10398489E+04  d E =-.103985E+04  mag=     1.0000
  20 F= -.10398556E+04 E0= -.10398556E+04  d E =-.103986E+04  mag=     1.0000
  21 F= -.10394970E+04 E0= -.10394970E+04  d E =-.103950E+04  mag=     1.0000
  22 F= -.10398350E+04 E0= -.10398350E+04  d E =-.103984E+04  mag=     1.0000
  23 F= -.10398256E+04 E0= -.10398256E+04  d E =-.103983E+04  mag=     1.0000
   1 F= -.10398269E+04 E0= -.10398269E+04  d E =-.601783E-43  mag=     1.0000
   1 F= -.10398567E+04 E0= -.10398567E+04  d E =-.134100E-12  mag=     1.0000

       N       E                     dE             d eps       ncg     rms          rms(c)
DAV:   1    -0.103985665233E+04   -0.10399E+04   -0.26912E-04   896   0.384E-02    0.605E-02
DAV:   2    -0.103985666193E+04   -0.96015E-05   -0.83276E-05   868   0.313E-02    0.376E-02
DAV:   3    -0.103985666614E+04   -0.42153E-05   -0.41122E-05   896   0.167E-02
   1 F= -.10398567E+04 E0= -.10398567E+04  d E =-.134100E-12  mag=     1.0000

  free  energy   TOTEN  =     -1039.85666614 eV
  energy  without entropy=    -1039.85666614  energy(sigma->0) =    -1039.85666614
```

It has 1 hole more than the nominal charges would give. It started from PET-MAD's structure, with the bonds round one or two ions bent to hold the extra charge, slightly shaken. In 26 steps F fell by 2.32 eV, E0 ended at −1039.8567 eV, and the largest force ended at 0.250 eV/Å. The cell's moment is 1.00 μB. The relaxation and the second sampling of k took 173 min of wall time on 16 CPU cores.

Its atoms are F 1 to 88, Nb 89, Mo 90 to 100 and Hf 101 to 104. These are the relaxed atoms nearest to the defect, and any others that moved far or hold much spin, with the moments that VASP found in their spheres.

| Atom | From the defect (Å) | Offset x, y, z (Å) | Moved (Å) | Moment (μB) |
|---|---|---|---|---|
| Nb89 (the defect's) | 0.00 | 0.00 0.00 0.00 | 0.53 | −0.01 |
| F64 | 1.84 | 1.48 0.68 0.87 | 0.29 | 0.00 |
| F24 | 1.85 | 0.40 0.64 −1.69 | 0.59 | 0.02 |
| F6 | 1.86 | −1.08 1.45 0.43 | 0.63 | 0.01 |
| F15 | 1.98 | 0.91 −1.73 −0.35 | 0.73 | 0.00 |
| F19 | 2.01 | −1.11 −1.14 1.22 | 0.74 | 0.00 |
| F23 | 2.18 | −1.67 −0.72 −1.20 | 0.78 | 0.54 |
| F57 | 3.13 | 1.62 −1.72 2.06 | 0.24 | 0.00 |
| F11 | 3.32 | −1.96 −2.59 −0.67 | 0.26 | 0.37 |
| F67 | 3.57 | 3.32 0.06 −1.32 | 0.06 | 0.00 |
| F41 | 3.57 | 0.47 0.20 3.54 | 0.09 | 0.00 |
| F79 | 3.69 | 1.58 3.29 −0.48 | 0.16 | 0.00 |
| F47 | 3.83 | 0.84 2.85 2.43 | 0.02 | 0.00 |
| F20 | 3.84 | −3.69 0.83 0.65 | 0.06 | 0.00 |
| Hf101 | 4.05 | −2.49 −2.94 1.25 | 0.31 | 0.00 |

These pairs are much closer than any of their kind in the perfect crystal: F–F at 1.96 Å.

VASP's levels round the last filled one were these, in eV.

```
 spin component 1
 k-point     1 :       0.2300   -0.2300    0.2920
  band No.  band energies     occupation
    395      -3.3485      1.00000
    396      -3.2581      1.00000
    397      -3.1865      1.00000
    398      -3.1241      1.00000
    399      -3.0863      1.00000
    400      -3.0597      1.00000
    401       0.8425      0.00000
    402       0.8554      0.00000
    403       0.8624      0.00000
    404       0.8712      0.00000
    405       0.8773      0.00000
    406       0.8846      0.00000
 spin component 2
 k-point     1 :       0.2300   -0.2300    0.2920
  band No.  band energies     occupation
    394      -3.3475      1.00000
    395      -3.2571      1.00000
    396      -3.1862      1.00000
    397      -3.1216      1.00000
    398      -3.0860      1.00000
    399      -3.0592      1.00000
    400      -1.6720      0.00000
    401       0.8425      0.00000
    402       0.8555      0.00000
    403       0.8626      0.00000
    404       0.8713      0.00000
    405       0.8775      0.00000
```

The mean potential at the atoms differs from the perfect cell's so that +0.043 eV is added to each, and the perfect cell's highest filled level, −3.236 eV, is taken away. The shares are from VASP's projections on the atoms.

| Spin | Band | Level (eV) | Filling | Atoms spanned | Largest shares |
|---|---|---|---|---|---|
| up | 398 | 0.16 | 1.00 | 3.9 | F57 43%, F55 24%, F15 8% |
| up | 399 | 0.19 | 1.00 | 4.4 | F57 34%, F55 31%, F51 10% |
| up | 400 | 0.22 | 1.00 | 4.1 | F54 36%, F51 28%, F55 17% |
| up | 401 | 4.12 | 0.00 | 7.1 | Mo94 33%, Mo90 10%, Mo98 9% |
| down | 397 | 0.16 | 1.00 | 3.9 | F57 43%, F55 24%, F15 9% |
| down | 398 | 0.19 | 1.00 | 4.4 | F57 34%, F55 31%, F51 10% |
| down | 399 | 0.22 | 1.00 | 4.1 | F54 36%, F51 28%, F55 17% |
| down | 400 | 1.61 | 0.00 | 2.3 | F23 55%, F11 37% |

E_defect − E_perfect = −1039.8567 − (−1041.2238) = 1.367 eV.

With the second sampling of k the same atoms gave this.

```
   1 F= -.10398611E+04 E0= -.10398611E+04  d E =-.626120E-26  mag=     1.0000
```

There the difference is −1039.8611 − (−1041.2293) = 1.368 eV. The error bar is √(0.001² + 0.004²), which is rounded to 0.01 eV.

Against the pure elements, with E_F = 0, E_f = 1.367 + (−25.887) − (−24.536) = 0.02 ± 0.01 eV. It becomes 0.02 + (−18.37) − (−19.18) = 0.82 eV when F-rich and 0.02 + (−2.36) − (−5.84) = 3.49 eV when F-poor.

##### Charge −1

VASP printed this energy after each step of the relaxation, in eV, and then these last iterations.

```
   1 F= -.10405676E+04 E0= -.10405676E+04  d E =-.125934E-12
   1 F= -.10401633E+04 E0= -.10401633E+04  d E =-.104016E+04
   2 F= -.10415748E+04 E0= -.10415748E+04  d E =-.104157E+04
   3 F= -.10415413E+04 E0= -.10415413E+04  d E =-.104154E+04
   4 F= -.10416707E+04 E0= -.10416707E+04  d E =-.104167E+04
   5 F= -.10417851E+04 E0= -.10417851E+04  d E =-.104179E+04
   6 F= -.10419351E+04 E0= -.10419351E+04  d E =-.104194E+04
   7 F= -.10421067E+04 E0= -.10421067E+04  d E =-.104211E+04
   8 F= -.10421482E+04 E0= -.10421482E+04  d E =-.104215E+04
   9 F= -.10421965E+04 E0= -.10421965E+04  d E =-.104220E+04
  10 F= -.10422609E+04 E0= -.10422609E+04  d E =-.104226E+04
  11 F= -.10423072E+04 E0= -.10423072E+04  d E =-.104231E+04
  12 F= -.10423262E+04 E0= -.10423262E+04  d E =-.104233E+04
  13 F= -.10423357E+04 E0= -.10423357E+04  d E =-.104234E+04
  14 F= -.10423432E+04 E0= -.10423432E+04  d E =-.104234E+04
  15 F= -.10423447E+04 E0= -.10423447E+04  d E =-.104234E+04
  16 F= -.10423468E+04 E0= -.10423468E+04  d E =-.104235E+04
  17 F= -.10423469E+04 E0= -.10423469E+04  d E =-.104235E+04
  18 F= -.10423479E+04 E0= -.10423479E+04  d E =-.104235E+04
   1 F= -.10423467E+04 E0= -.10423467E+04  d E =-.550885E-18

       N       E                     dE             d eps       ncg     rms          rms(c)
...
DAV:   4    -0.104235068517E+04    0.11088E-01   -0.74215E-02   984   0.788E-01    0.415E-01
DAV:   5    -0.104234878566E+04    0.18995E-02   -0.16395E-02   952   0.366E-01    0.217E-01
DAV:   6    -0.104234773218E+04    0.10535E-02   -0.30122E-03   872   0.179E-01    0.157E-01
DAV:   7    -0.104234716660E+04    0.56558E-03   -0.22913E-03   848   0.165E-01    0.939E-02
DAV:   8    -0.104234677748E+04    0.38912E-03   -0.53275E-04   536   0.118E-01    0.386E-02
DAV:   9    -0.104234671623E+04    0.61247E-04   -0.62895E-04   552   0.795E-02
   1 F= -.10423467E+04 E0= -.10423467E+04  d E =-.550885E-18

  free  energy   TOTEN  =     -1042.34671623 eV
  energy  without entropy=    -1042.34671623  energy(sigma->0) =    -1042.34671623
```

At this charge every ion could keep its nominal one. It started from the perfect crystal's positions, slightly shaken. In 20 steps F fell by 1.78 eV, E0 ended at −1042.3467 eV, and the largest force ended at 0.065 eV/Å. Its electrons are even in number, and this run had no unpaired spins. The relaxation and the second sampling of k took 31 min of wall time on 16 CPU cores.

Its atoms are F 1 to 88, Nb 89, Mo 90 to 100 and Hf 101 to 104. These are the relaxed atoms nearest to the defect, and any others that moved far.

| Atom | From the defect (Å) | Offset x, y, z (Å) | Moved (Å) |
|---|---|---|---|
| Nb89 (the defect's) | 0.00 | 0.00 0.00 0.00 | 0.39 |
| F24 | 1.88 | 0.87 0.68 −1.52 | 0.50 |
| F6 | 1.88 | −0.86 1.55 0.62 | 0.49 |
| F23 | 1.90 | −1.48 −0.31 −1.16 | 0.33 |
| F64 | 1.90 | 1.48 0.57 1.06 | 0.33 |
| F19 | 2.05 | −1.03 −1.17 1.32 | 0.75 |
| F15 | 2.05 | 1.03 −1.76 −0.15 | 0.75 |
| F11 | 3.40 | −1.75 −2.88 −0.44 | 0.33 |
| F57 | 3.40 | 1.75 −1.78 2.31 | 0.33 |
| F79 | 3.72 | 1.73 3.29 −0.28 | 0.12 |
| F20 | 3.74 | −3.54 0.81 0.87 | 0.07 |
| F67 | 3.74 | 3.55 −0.01 −1.19 | 0.08 |
| F25 | 3.78 | −0.64 −2.44 −2.81 | 0.10 |
| F41 | 3.79 | 0.62 0.17 3.74 | 0.08 |
| Hf104 | 7.38 | 5.01 −5.04 2.00 | 0.34 |

VASP's levels round the last filled one were these, in eV.

```
 k-point     1 :       0.2300   -0.2300    0.2920
  band No.  band energies     occupation
    395      -2.9140      2.00000
    396      -2.8735      2.00000
    397      -2.8496      2.00000
    398      -2.7692      2.00000
    399      -2.6859      2.00000
    400      -2.6705      2.00000
    401       0.6870      0.00000
    402       0.6974      0.00000
    403       0.7073      0.00000
    404       0.7120      0.00000
    405       0.7167      0.00000
    406       0.7327      0.00000
```

The mean potential at the atoms differs from the perfect cell's so that +0.016 eV is added to each, and the perfect cell's highest filled level, −3.236 eV, is taken away. The shares are from VASP's projections on the atoms.

| Band | Level (eV) | Filling | Atoms spanned | Largest shares |
|---|---|---|---|---|
| 395 | 0.34 | 1.00 | 12 | F51 16%, F54 14%, F13 8% |
| 396 | 0.38 | 1.00 | 9.2 | F54 19%, F51 19%, F55 10% |
| 397 | 0.40 | 1.00 | 10.3 | F11 15%, F13 14%, F55 14% |
| 398 | 0.48 | 1.00 | 6.7 | F55 24%, F13 21%, F57 15% |
| 399 | 0.57 | 1.00 | 5.7 | F11 36%, F57 14%, F23 12% |
| 400 | 0.58 | 1.00 | 4.8 | F57 38%, F11 17%, F64 15% |
| 401 | 3.94 | 0.00 | 6.3 | Mo94 35%, Mo90 16%, Mo92 5% |
| 402 | 3.95 | 0.00 | 6.4 | Mo94 36%, Mo100 12%, Mo98 6% |
| 403 | 3.96 | 0.00 | 13.7 | Mo97 13%, Mo94 13%, Mo92 12% |
| 404 | 3.96 | 0.00 | 10.1 | Mo90 24%, Mo97 12%, Mo94 11% |
| 405 | 3.97 | 0.00 | 12.5 | Mo97 14%, Mo90 14%, Mo100 12% |
| 406 | 3.98 | 0.00 | 8.8 | Mo90 28%, Mo95 12%, Mo94 9% |

VASP's potentials at the atoms were these, in eV.

```
       1 -84.3077       2 -84.3000       3 -84.3472       4 -84.3479       5 -84.3210
       6 -83.2499       7 -82.7230       8 -84.3158       9 -84.3019      10 -82.7249
      11 -82.2783      12 -83.4569      13 -82.3558      14 -84.3826      15 -83.4586
      16 -84.3404      17 -84.2980      18 -84.3922      19 -83.4549      20 -84.1533
      21 -84.3118      22 -84.3853      23 -82.7972      24 -83.2636      25 -84.4045
      26 -83.7076      27 -84.3100      28 -84.3049      29 -84.2905      30 -84.3081
      31 -84.3901      32 -84.3454      33 -84.3299      34 -84.3349      35 -84.3711
      36 -84.3352      37 -84.4173      38 -84.3311      39 -84.3237      40 -84.2626
      41 -84.4111      42 -84.3344      43 -83.6896      44 -83.5232      45 -84.3274
      46 -84.4004      47 -84.3427      48 -84.3554      49 -84.2805      50 -84.0876
      51 -82.4864      52 -84.2778      53 -84.3156      54 -82.4815      55 -82.3484
      56 -83.5348      57 -82.2730      58 -84.3538      59 -84.2106      60 -84.3645
      61 -84.3329      62 -84.3491      63 -84.2150      64 -82.7895      65 -84.2775
      66 -84.2853      67 -84.1466      68 -84.0822      69 -84.3575      70 -83.2693
      71 -84.3503      72 -84.2724      73 -84.3436      74 -84.3304      75 -84.3647
      76 -84.3127      77 -84.3316      78 -84.3526      79 -84.3801      80 -84.3497
      81 -84.3653      82 -84.2864      83 -84.3177      84 -84.2452      85 -84.3713
      86 -84.2869      87 -83.2802      88 -83.4530      89 -47.1108      90 -81.9400
      91 -81.9033      92 -81.9191      93 -81.9007      94 -81.9574      95 -81.8909
      96 -81.7263      97 -81.9214      98 -81.9062      99 -81.9089     100 -81.9068
     101 -47.6084     102 -47.6603     103 -47.6080     104 -47.5172
```

The point-charge model gives +0.398 eV for the images. Beyond 5.01 Å the 65 far atoms' potentials differ from the model's by −0.038 V, with a scatter of 0.230 V. So E_corr = 0.398 − (−1)(−0.038) = +0.360 eV.

E_defect − E_perfect = −1042.3467 − (−1041.2238) = −1.123 eV.

With the second sampling of k the same atoms gave this.

```
   1 F= -.10423527E+04 E0= -.10423527E+04  d E =-.175644E-23
```

There the difference is −1042.3527 − (−1041.2293) = −1.123 eV. The error bar is √(0.000² + 0.230² + 0.002²), which is rounded to 0.23 eV.

Against the pure elements, with E_F = 0, E_f = −1.123 + (0.360) + (−25.887) − (−24.536) + (−1)(−4.252) = 2.14 ± 0.23 eV. It becomes 2.14 + (−18.37) − (−19.18) = 2.95 eV when F-rich and 2.14 + (−2.36) − (−5.84) = 5.62 eV when F-poor.

##### Its transition levels

Its lowest states cross where E_F = (2.14 − (0.02))/1 = 2.12 eV, from 0 to −1.

#### The Nb-on-Hf substitute, on site Hf1

##### Charge +1

VASP printed this energy after each step of the relaxation, in eV, and then these last iterations.

```
   1 F= -.10165895E+04 E0= -.10165895E+04  d E =-.873084E-51
   1 F= -.10156282E+04 E0= -.10156282E+04  d E =-.101563E+04
   2 F= -.10170624E+04 E0= -.10170624E+04  d E =-.101706E+04
   3 F= -.10171089E+04 E0= -.10171089E+04  d E =-.101711E+04
   4 F= -.10172095E+04 E0= -.10172095E+04  d E =-.101721E+04
   5 F= -.10172161E+04 E0= -.10172161E+04  d E =-.101722E+04
   6 F= -.10172329E+04 E0= -.10172329E+04  d E =-.101723E+04
   7 F= -.10172333E+04 E0= -.10172333E+04  d E =-.101723E+04
   8 F= -.10172380E+04 E0= -.10172380E+04  d E =-.101724E+04
   9 F= -.10172379E+04 E0= -.10172379E+04  d E =-.101724E+04
  10 F= -.10172402E+04 E0= -.10172402E+04  d E =-.101724E+04
  11 F= -.10172403E+04 E0= -.10172403E+04  d E =-.101724E+04
  12 F= -.10172411E+04 E0= -.10172411E+04  d E =-.101724E+04
  13 F= -.10172402E+04 E0= -.10172402E+04  d E =-.101724E+04
  14 F= -.10172411E+04 E0= -.10172411E+04  d E =-.101724E+04
  15 F= -.10172410E+04 E0= -.10172410E+04  d E =-.101724E+04
   1 F= -.10172413E+04 E0= -.10172413E+04  d E =-.397695E-51

       N       E                     dE             d eps       ncg     rms          rms(c)
...
DAV:   2    -0.101725490542E+04    0.13199E-01   -0.10653E-01   920   0.829E-01    0.629E-01
DAV:   3    -0.101724441540E+04    0.10490E-01   -0.23041E-02  1024   0.584E-01    0.384E-01
DAV:   4    -0.101724246490E+04    0.19505E-02   -0.13265E-02  1056   0.328E-01    0.234E-01
DAV:   5    -0.101724161229E+04    0.85261E-03   -0.28692E-03   944   0.180E-01    0.960E-02
DAV:   6    -0.101724138613E+04    0.22617E-03   -0.56083E-04   512   0.100E-01    0.600E-02
DAV:   7    -0.101724126820E+04    0.11792E-03   -0.38026E-04   456   0.858E-02
   1 F= -.10172413E+04 E0= -.10172413E+04  d E =-.397695E-51

  free  energy   TOTEN  =     -1017.24126820 eV
  energy  without entropy=    -1017.24126820  energy(sigma->0) =    -1017.24126820
```

At this charge every ion could keep its nominal one. It started from the perfect crystal's positions, slightly shaken. In 17 steps F fell by 0.65 eV, E0 ended at −1017.2413 eV, and the largest force ended at 0.027 eV/Å. Its electrons are even in number, and this run had no unpaired spins. The relaxation and the second sampling of k took 30 min of wall time on 16 CPU cores.

Its atoms are F 1 to 88, Nb 89, Mo 90 to 101 and Hf 102 to 104. These are the relaxed atoms nearest to the defect, and any others that moved far.

| Atom | From the defect (Å) | Offset x, y, z (Å) | Moved (Å) |
|---|---|---|---|
| Nb89 (the defect's) | 0.00 | 0.00 0.00 0.00 | 0.01 |
| F11 | 1.83 | 0.76 0.57 −1.56 | 0.07 |
| F13 | 1.83 | −0.77 1.49 0.74 | 0.07 |
| F87 | 1.93 | −1.57 −0.84 −0.75 | 0.10 |
| F26 | 1.93 | 1.57 −0.09 1.13 | 0.10 |
| F44 | 2.11 | 0.86 −1.90 −0.33 | 0.08 |
| F12 | 2.11 | −0.86 −1.15 1.55 | 0.08 |
| F19 | 3.17 | 1.70 2.67 −0.01 | 0.09 |
| F59 | 3.18 | −1.70 1.95 −1.85 | 0.07 |
| Hf104 | 3.47 | −2.55 −2.15 0.96 | 0.11 |
| Hf102 | 3.48 | 2.55 −2.22 0.79 | 0.12 |
| F43 | 3.54 | 3.34 −0.91 −0.72 | 0.03 |
| F70 | 3.54 | −3.34 −0.16 1.16 | 0.04 |
| F14 | 3.72 | 0.96 2.17 2.87 | 0.02 |

VASP's levels round the last filled one were these, in eV.

```
 k-point     1 :       0.2300   -0.2300    0.2920
  band No.  band energies     occupation
    395      -3.5078      2.00000
    396      -3.4919      2.00000
    397      -3.4776      2.00000
    398      -3.4576      2.00000
    399      -3.4476      2.00000
    400      -3.3841      2.00000
    401       0.9012      0.00000
    402       0.9050      0.00000
    403       0.9099      0.00000
    404       0.9242      0.00000
    405       0.9594      0.00000
    406       0.9803      0.00000
```

The mean potential at the atoms differs from the perfect cell's so that +0.031 eV is added to each, and the perfect cell's highest filled level, −3.236 eV, is taken away. The shares are from VASP's projections on the atoms.

| Band | Level (eV) | Filling | Atoms spanned | Largest shares |
|---|---|---|---|---|
| 400 | −0.12 | 1.00 | 7.3 | F55 25%, F57 25%, F62 7% |
| 401 | 4.17 | 0.00 | 4.1 | Mo91 41%, Mo97 26%, F24 4% |

VASP's potentials at the atoms were these, in eV.

```
       1 -83.9517       2 -83.9904       3 -84.0782       4 -83.9164       5 -84.0102
       6 -84.2570       7 -83.3099       8 -84.0853       9 -83.8991      10 -83.1150
      11 -85.2933      12 -84.8617      13 -85.2941      14 -83.8749      15 -84.1113
      16 -83.8574      17 -83.9316      18 -83.8936      19 -84.0872      20 -84.1114
      21 -83.9692      22 -83.9695      23 -84.1151      24 -84.2919      25 -83.9185
      26 -85.2572      27 -84.1594      28 -84.1612      29 -83.8872      30 -83.8991
      31 -84.0435      32 -84.0580      33 -83.9391      34 -83.9619      35 -83.9217
      36 -83.9072      37 -83.9037      38 -83.9251      39 -83.9911      40 -83.9442
      41 -83.8982      42 -83.9302      43 -84.3563      44 -84.8621      45 -83.9221
      46 -83.9745      47 -84.0387      48 -83.8827      49 -83.9170      50 -84.2780
      51 -83.1170      52 -84.0464      53 -83.8681      54 -83.3040      55 -83.0546
      56 -84.2797      57 -83.0508      58 -83.9233      59 -84.0998      60 -83.9109
      61 -83.9098      62 -83.8689      63 -84.1028      64 -84.2043      65 -83.8813
      66 -83.9517      67 -84.2073      68 -84.2645      69 -83.9002      70 -84.3601
      71 -84.1132      72 -84.1129      73 -83.8612      74 -83.8624      75 -84.0081
      76 -84.0161      77 -83.9047      78 -83.8975      79 -83.8980      80 -83.8940
      81 -83.9248      82 -83.9976      83 -83.9353      84 -83.9284      85 -83.9196
      86 -84.0176      87 -85.2565      88 -84.2699      89 -48.9433      90 -81.5392
      91 -81.7689      92 -81.5127      93 -81.6906      94 -81.5358      95 -81.5066
      96 -81.4892      97 -81.7686      98 -81.4711      99 -81.6461     100 -81.5062
     101 -81.5516     102 -48.3803     103 -48.1907     104 -48.3785
```

The point-charge model gives +0.398 eV for the images. Beyond 5.01 Å the 64 far atoms' potentials differ from the model's by +0.027 V, with a scatter of 0.124 V. So E_corr = 0.398 − (+1)(0.027) = +0.371 eV.

E_defect − E_perfect = −1017.2413 − (−1041.2238) = 23.982 eV.

With the second sampling of k the same atoms gave this.

```
   1 F= -.10172470E+04 E0= -.10172470E+04  d E =-.385627E-24
```

There the difference is −1017.2470 − (−1041.2293) = 23.982 eV. The error bar is √(0.000² + 0.124² + 0.001²), which is rounded to 0.13 eV.

Against the pure elements, with E_F = 0, E_f = 23.982 + (0.371) + (−44.977) − (−24.536) + (+1)(−4.252) = −0.34 ± 0.13 eV. It becomes −0.34 + (−20.61) − (−19.18) = −1.78 eV when F-rich and −0.34 + (−9.94) − (−5.84) = −4.44 eV when F-poor.

##### Charge 0

VASP printed this energy after each step of the relaxation, in eV, and then these last iterations.

```
   1 F= -.10158184E+04 E0= -.10158122E+04  d E =-.124874E-01  mag=     0.3723
   1 F= -.10152412E+04 E0= -.10152331E+04  d E =-.101524E+04  mag=     0.1783
   2 F= -.10160699E+04 E0= -.10160630E+04  d E =-.101607E+04  mag=     0.2124
   3 F= -.10157703E+04 E0= -.10157618E+04  d E =-.101577E+04  mag=     0.1478
   4 F= -.10158841E+04 E0= -.10158776E+04  d E =-.101588E+04  mag=     0.4036
   5 F= -.10160969E+04 E0= -.10160911E+04  d E =-.101610E+04  mag=     0.6617
   6 F= -.10154169E+04 E0= -.10154083E+04  d E =-.101542E+04  mag=    -0.1849
   7 F= -.10136976E+04 E0= -.10136922E+04  d E =-.101370E+04  mag=     1.0000
   8 F= -.10159309E+04 E0= -.10159237E+04  d E =-.101593E+04  mag=     0.8613
   9 F= -.10159320E+04 E0= -.10159262E+04  d E =-.101593E+04  mag=     1.0000
  10 F= -.10159423E+04 E0= -.10159360E+04  d E =-.101594E+04  mag=     1.0000
  11 F= -.10160065E+04 E0= -.10160005E+04  d E =-.101601E+04  mag=     1.0000
  12 F= -.10161069E+04 E0= -.10161006E+04  d E =-.101611E+04  mag=     1.0000
  13 F= -.10158269E+04 E0= -.10158212E+04  d E =-.101583E+04  mag=     1.0000
  14 F= -.10161990E+04 E0= -.10161929E+04  d E =-.101620E+04  mag=     1.0000
  15 F= -.10161978E+04 E0= -.10161918E+04  d E =-.101620E+04  mag=     1.0000
  16 F= -.10149559E+04 E0= -.10149507E+04  d E =-.101496E+04  mag=     1.0000
  17 F= -.10161938E+04 E0= -.10161879E+04  d E =-.101619E+04  mag=     1.0000
  18 F= -.10160846E+04 E0= -.10160791E+04  d E =-.101608E+04  mag=     1.0000
  19 F= -.10162158E+04 E0= -.10162101E+04  d E =-.101622E+04  mag=     1.0000
  20 F= -.10161771E+04 E0= -.10161719E+04  d E =-.101618E+04  mag=     1.0000
  21 F= -.10152328E+04 E0= -.10152278E+04  d E =-.101523E+04  mag=     1.0000
  22 F= -.10161626E+04 E0= -.10161567E+04  d E =-.101616E+04  mag=     1.0000
  23 F= -.10158484E+04 E0= -.10158429E+04  d E =-.101585E+04  mag=     1.0000
  24 F= -.10162150E+04 E0= -.10162095E+04  d E =-.101621E+04  mag=     1.0000
  25 F= -.10160228E+04 E0= -.10160179E+04  d E =-.101602E+04  mag=     1.0000
  26 F= -.10140153E+04 E0= -.10140115E+04  d E =-.101402E+04  mag=     1.0000
   1 F= -.10161445E+04 E0= -.10161392E+04  d E =-.105758E-01  mag=     1.0000
   1 F= -.10162283E+04 E0= -.10162228E+04  d E =-.108331E-01  mag=     1.0000
   1 F= -.10162234E+04 E0= -.10162166E+04  d E =-.136337E-01  mag=    -0.0293
   1 F= -.10158603E+04 E0= -.10158533E+04  d E =-.101586E+04  mag=    -0.2696
   2 F= -.10157853E+04 E0= -.10157775E+04  d E =-.101579E+04  mag=    -0.0044
   3 F= -.10160404E+04 E0= -.10160336E+04  d E =-.101604E+04  mag=     0.2050
   4 F= -.10161523E+04 E0= -.10161459E+04  d E =-.101615E+04  mag=     0.1366
   5 F= -.10161962E+04 E0= -.10161904E+04  d E =-.101620E+04  mag=     0.1441
   6 F= -.10132950E+04 E0= -.10132881E+04  d E =-.101329E+04  mag=     0.0393
   7 F= -.10150390E+04 E0= -.10150322E+04  d E =-.101504E+04  mag=     0.0250
   8 F= -.10160466E+04 E0= -.10160406E+04  d E =-.101605E+04  mag=    -0.0150
   9 F= -.10162056E+04 E0= -.10161989E+04  d E =-.101621E+04  mag=     0.0813
  10 F= -.10161771E+04 E0= -.10161713E+04  d E =-.101618E+04  mag=     0.3125
  11 F= -.10155336E+04 E0= -.10155277E+04  d E =-.101553E+04  mag=     0.1994
  12 F= -.10145787E+04 E0= -.10145755E+04  d E =-.101458E+04  mag=     0.9811
   1 F= -.10159305E+04 E0= -.10159245E+04  d E =-.119501E-01  mag=     0.5063
   1 F= -.10162227E+04 E0= -.10162162E+04  d E =-.129357E-01  mag=     0.2440

       N       E                     dE             d eps       ncg     rms          rms(c)
DAV:   1    -0.101622560892E+04   -0.10162E+04   -0.64701E-02  1160   0.144E-01    0.525E+00
DAV:   2    -0.101622328260E+04    0.23263E-02   -0.84752E-03   984   0.142E-01    0.422E+00
DAV:   3    -0.101622267107E+04    0.61153E-03   -0.47697E-03   936   0.828E-02
   1 F= -.10162227E+04 E0= -.10162162E+04  d E =-.129357E-01  mag=     0.2440

  free  energy   TOTEN  =     -1016.22267107 eV
  energy  without entropy=    -1016.20973542  energy(sigma->0) =    -1016.21620324
```

It has 1 electron more than the nominal charges would give. It started from PET-MAD's structure, with the bonds round one or two ions bent to hold the extra charge, slightly shaken. In 44 steps F fell by 0.40 eV, E0 ended at −1016.2162 eV, and the largest force ended at 0.530 eV/Å. The cell's moment is 0.08 μB. The last 15 of those steps, a run of their own, and the second sampling of k took 368 min of wall time on 60 CPU cores.

Its atoms are F 1 to 88, Nb 89, Mo 90 to 101 and Hf 102 to 104. These are the relaxed atoms nearest to the defect, and any others that moved far or hold much spin, with the moments that VASP found in their spheres.

| Atom | From the defect (Å) | Offset x, y, z (Å) | Moved (Å) | Moment (μB) |
|---|---|---|---|---|
| Nb89 (the defect's) | 0.00 | 0.00 0.00 0.00 | 0.09 | 0.01 |
| F11 | 1.82 | 0.86 0.49 −1.53 | 0.08 | 0.00 |
| F13 | 1.83 | −0.68 1.44 0.91 | 0.15 | 0.00 |
| F87 | 1.94 | −1.55 −0.91 −0.72 | 0.08 | 0.00 |
| F26 | 1.95 | 1.58 −0.13 1.13 | 0.16 | 0.00 |
| F12 | 2.13 | −0.81 −1.21 1.56 | 0.10 | 0.00 |
| F44 | 2.15 | 0.89 −1.93 −0.32 | 0.11 | 0.00 |
| F59 | 2.81 | −1.51 1.71 −1.64 | 0.34 | 0.00 |
| F19 | 3.15 | 1.72 2.63 0.01 | 0.12 | 0.00 |
| F70 | 3.49 | −3.27 −0.24 1.20 | 0.06 | 0.00 |
| Hf102 | 3.49 | 2.58 −2.22 0.80 | 0.11 | 0.00 |
| Hf104 | 3.51 | −2.50 −2.25 1.00 | 0.12 | 0.00 |
| F43 | 3.63 | 3.43 −0.94 −0.70 | 0.03 | 0.00 |
| F16 | 3.73 | −0.88 −0.47 −3.59 | 0.07 | 0.00 |
| F63 | 4.08 | −3.31 2.39 0.08 | 0.32 | 0.01 |
| Mo97 | 4.35 | −2.45 3.35 −1.31 | 0.20 | 0.30 |
| Mo91 | 4.57 | 2.59 3.50 −1.40 | 0.05 | −0.14 |
| Mo93 | 6.06 | −0.01 −5.63 2.24 | 0.17 | −0.17 |
| Mo99 | 7.92 | −4.93 −5.74 2.34 | 0.04 | 0.10 |

VASP's levels round the last filled one were these, in eV.

```
 spin component 1
 k-point     1 :       0.2300   -0.2300    0.2920
  band No.  band energies     occupation
    396      -3.4197      1.00000
    397      -3.3804      1.00000
    398      -3.3567      1.00000
    399      -3.3329      1.00000
    400      -3.2461      1.00000
    401       0.9646      0.49925
    402       0.9892      0.04092
    403       1.0201      0.00004
    404       1.0279      0.00000
    405       1.0363      0.00000
    406       1.0454      0.00000
    407       1.0532      0.00000
 spin component 2
 k-point     1 :       0.2300   -0.2300    0.2920
  band No.  band energies     occupation
    395      -3.4408      1.00000
    396      -3.4205      1.00000
    397      -3.3683      1.00000
    398      -3.3571      1.00000
    399      -3.3040      1.00000
    400      -3.2254      1.00000
    401       0.9665      0.44731
    402       0.9963      0.01245
    403       1.0256      0.00001
    404       1.0288      0.00000
    405       1.0343      0.00000
    406       1.0498      0.00000
```

The mean potential at the atoms differs from the perfect cell's so that −0.024 eV is added to each, and the perfect cell's highest filled level, −3.236 eV, is taken away. The shares are from VASP's projections on the atoms.

| Spin | Band | Level (eV) | Filling | Atoms spanned | Largest shares |
|---|---|---|---|---|---|
| up | 401 | 4.18 | 0.50 | 4.3 | Mo97 44%, Mo99 15%, F68 5% |
| up | 402 | 4.20 | 0.04 | 8.1 | Mo99 25%, Mo97 17%, Mo101 14% |
| down | 400 | −0.01 | 1.00 | 8.1 | F63 18%, F55 17%, F57 13% |
| down | 401 | 4.18 | 0.45 | 5.5 | Mo93 33%, Mo91 25%, Mo101 5% |

Some of these orbitals are only partly filled, so a further distortion or another spin state could lower the energy.

E_defect − E_perfect = −1016.2162 − (−1041.2238) = 25.008 eV.

With the second sampling of k the same atoms gave this.

```
   1 F= -.10162237E+04 E0= -.10162171E+04  d E =-.132570E-01  mag=    -0.0000
```

There the difference is −1016.2171 − (−1041.2293) = 25.012 eV. The error bar is √(0.005² + 0.007²), which is rounded to 0.01 eV.

Against the pure elements, with E_F = 0, E_f = 25.008 + (−44.977) − (−24.536) = 4.57 ± 0.01 eV. It becomes 4.57 + (−20.61) − (−19.18) = 3.13 eV when F-rich and 4.57 + (−9.94) − (−5.84) = 0.46 eV when F-poor.

##### Charge −1, with two parallel spins

VASP printed this energy after each step of the relaxation, in eV, and then these last iterations.

```
   1 F= -.10152204E+04 E0= -.10152134E+04  d E =-.138738E-01  mag=     2.0000
   1 F= -.10152240E+04 E0= -.10152174E+04  d E =-.101522E+04  mag=     2.0000
   2 F= -.10153067E+04 E0= -.10153004E+04  d E =-.101531E+04  mag=     2.0000
   3 F= -.10146989E+04 E0= -.10146930E+04  d E =-.101470E+04  mag=     2.0000
   4 F= -.10153036E+04 E0= -.10152978E+04  d E =-.101530E+04  mag=     2.0000
   5 F= -.10153170E+04 E0= -.10153118E+04  d E =-.101532E+04  mag=     2.0000
   6 F= -.10154838E+04 E0= -.10154790E+04  d E =-.101548E+04  mag=     2.0000
   7 F= -.10148678E+04 E0= -.10148623E+04  d E =-.101487E+04  mag=     2.0000
   8 F= -.10155169E+04 E0= -.10155116E+04  d E =-.101552E+04  mag=     2.0000
   9 F= -.10155904E+04 E0= -.10155855E+04  d E =-.101559E+04  mag=     2.0000
  10 F= -.10141817E+04 E0= -.10141760E+04  d E =-.101418E+04  mag=     2.0000
  11 F= -.10156308E+04 E0= -.10156261E+04  d E =-.101563E+04  mag=     2.0000
  12 F= -.10155027E+04 E0= -.10154983E+04  d E =-.101550E+04  mag=     2.0000
  13 F= -.10157042E+04 E0= -.10156999E+04  d E =-.101570E+04  mag=     2.0000
  14 F= -.10156594E+04 E0= -.10156549E+04  d E =-.101566E+04  mag=     2.0000
  15 F= -.10157536E+04 E0= -.10157492E+04  d E =-.101575E+04  mag=     2.0000
  16 F= -.10156756E+04 E0= -.10156722E+04  d E =-.101568E+04  mag=     2.0000
  17 F= -.10148546E+04 E0= -.10148526E+04  d E =-.101485E+04  mag=     2.0000
  18 F= -.10156424E+04 E0= -.10156382E+04  d E =-.101564E+04  mag=     2.0000
  19 F= -.10157409E+04 E0= -.10157368E+04  d E =-.101574E+04  mag=     2.0000
  20 F= -.10156660E+04 E0= -.10156614E+04  d E =-.101567E+04  mag=     2.0000
   1 F= -.10156819E+04 E0= -.10156770E+04  d E =-.970531E-02  mag=     2.0000
   1 F= -.10157684E+04 E0= -.10157640E+04  d E =-.892775E-02  mag=     2.0000

       N       E                     dE             d eps       ncg     rms          rms(c)
DAV:   1    -0.101576951083E+04   -0.10158E+04   -0.36935E-02  1032   0.151E-01    0.271E+00
DAV:   2    -0.101576880114E+04    0.70969E-03   -0.34973E-03   904   0.898E-02    0.240E+00
DAV:   3    -0.101576843992E+04    0.36121E-03   -0.10311E-03   928   0.581E-02
   1 F= -.10157684E+04 E0= -.10157640E+04  d E =-.892775E-02  mag=     2.0000

  free  energy   TOTEN  =     -1015.76843992 eV
  energy  without entropy=    -1015.75951217  energy(sigma->0) =    -1015.76397605
```

It started from the neutral state's atoms. In 23 steps F fell by 0.55 eV, E0 ended at −1015.7640 eV, and the largest force ended at 0.225 eV/Å. The relaxation hadn't ended, with about 0.05 eV still to gain, so the energy is an upper bound. The cell's moment was held at 2.00 μB. The relaxation took 450 min of wall time on 16 CPU cores.

Its atoms are F 1 to 88, Nb 89, Mo 90 to 101 and Hf 102 to 104. These are the relaxed atoms nearest to the defect, and any others that moved far or hold much spin, with the moments that VASP found in their spheres.

| Atom | From the defect (Å) | Offset x, y, z (Å) | Moved (Å) | Moment (μB) |
|---|---|---|---|---|
| Nb89 (the defect's) | 0.00 | 0.00 0.00 0.00 | 0.38 | 0.01 |
| F13 | 1.85 | −0.46 1.28 1.25 | 0.32 | 0.00 |
| F11 | 1.85 | 1.20 0.41 −1.35 | 0.20 | 0.00 |
| F87 | 1.95 | −1.52 −1.10 −0.52 | 0.19 | 0.00 |
| F26 | 2.02 | 1.66 −0.11 1.15 | 0.38 | 0.00 |
| F59 | 2.08 | −1.11 1.32 −1.15 | 0.84 | 0.00 |
| F44 | 2.16 | 0.96 −1.92 −0.23 | 0.28 | 0.00 |
| F12 | 2.20 | −0.60 −1.27 1.69 | 0.19 | 0.00 |
| F19 | 3.30 | 1.95 2.65 0.26 | 0.06 | 0.00 |
| F70 | 3.46 | −3.06 −0.34 1.59 | 0.19 | 0.00 |
| F16 | 3.47 | −0.73 −0.55 −3.34 | 0.11 | 0.00 |
| Hf102 | 3.49 | 2.65 −2.06 0.95 | 0.25 | 0.00 |
| Hf104 | 3.53 | −2.28 −2.35 1.32 | 0.23 | 0.00 |
| F20 | 3.64 | −0.78 3.56 0.12 | 0.48 | −0.02 |
| F63 | 3.81 | −3.18 2.06 0.38 | 0.64 | 0.04 |
| Mo97 | 3.96 | −2.21 3.15 −0.93 | 0.42 | 0.81 |
| F55 | 4.19 | −3.97 0.18 −1.33 | 0.37 | 0.00 |
| F67 | 4.81 | −3.48 2.57 −2.10 | 0.66 | −0.02 |
| F68 | 4.81 | −1.35 3.96 −2.38 | 0.45 | 0.06 |
| F32 | 4.93 | −0.69 −3.97 2.84 | 0.32 | 0.00 |
| F50 | 5.65 | −3.05 4.73 −0.51 | 0.39 | 0.05 |
| Mo93 | 6.14 | 0.19 −5.61 2.49 | 0.19 | 0.25 |

VASP's levels round the last filled one were these, in eV.

```
 spin component 1
 k-point     1 :       0.2300   -0.2300    0.2920
  band No.  band energies     occupation
    397      -3.2648      1.00000
    398      -3.2023      1.00000
    399      -3.1252      1.00000
    400      -3.0079      1.00000
    401       0.6721      1.00000
    402       0.8921      0.80573
    403       0.9205      0.12562
    404       0.9273      0.05191
    405       0.9349      0.01523
    406       0.9465      0.00141
    407       0.9593      0.00005
    408       0.9612      0.00003
 spin component 2
 k-point     1 :       0.2300   -0.2300    0.2920
  band No.  band energies     occupation
    395      -3.2786      1.00000
    396      -3.2630      1.00000
    397      -3.1758      1.00000
    398      -3.1249      1.00000
    399      -3.0263      1.00000
    400      -2.9845      1.00000
    401       0.9956      0.00000
    402       1.0044      0.00000
    403       1.0100      0.00000
    404       1.0273      0.00000
    405       1.0347      0.00000
    406       1.0376      0.00000
```

The mean potential at the atoms differs from the perfect cell's so that −0.069 eV is added to each, and the perfect cell's highest filled level, −3.236 eV, is taken away. The shares are from VASP's projections on the atoms.

| Spin | Band | Level (eV) | Filling | Atoms spanned | Largest shares |
|---|---|---|---|---|---|
| up | 400 | 0.16 | 1.00 | 5 | F68 28%, F55 27%, F67 17% |
| up | 401 | 3.84 | 1.00 | 1.9 | Mo97 71%, F68 10%, F50 9% |
| up | 402 | 4.06 | 0.81 | 12.3 | Mo93 22%, Mo92 8%, Mo98 7% |
| up | 403 | 4.09 | 0.13 | 11.7 | Mo93 16%, Mo99 15%, Mo90 13% |
| down | 399 | 0.14 | 1.00 | 3.5 | F68 49%, F50 19%, F67 8% |
| down | 400 | 0.18 | 1.00 | 5.2 | F68 34%, F55 20%, F50 13% |
| down | 401 | 4.16 | 0.00 | 8.9 | Mo96 20%, Mo98 18%, Mo90 17% |

The orbital that holds the electron, or part of it, spans 12.3 atoms and lies near the conduction band's edge, so the electron has gone to the band. From this start the defect doesn't localise that carrier, so this isn't counted as a charge state of its own. The carrier is taken as free, which leaves out any weaker binding.

##### Charge −1, another start

VASP printed this energy after each step of the relaxation, in eV, and then these last iterations.

```
   1 F= -.10150244E+04 E0= -.10150090E+04  d E =-.309107E-01
   1 F= -.10149995E+04 E0= -.10149833E+04  d E =-.101500E+04
   2 F= -.10150296E+04 E0= -.10150143E+04  d E =-.101503E+04
   3 F= -.10146869E+04 E0= -.10146719E+04  d E =-.101469E+04
   4 F= -.10149746E+04 E0= -.10149606E+04  d E =-.101497E+04
   5 F= -.10150235E+04 E0= -.10150087E+04  d E =-.101502E+04
   6 F= -.10149982E+04 E0= -.10149834E+04  d E =-.101500E+04
   7 F= -.10147194E+04 E0= -.10147042E+04  d E =-.101472E+04
   8 F= -.10149848E+04 E0= -.10149690E+04  d E =-.101498E+04
   9 F= -.10149186E+04 E0= -.10149033E+04  d E =-.101492E+04
  10 F= -.10145235E+04 E0= -.10145079E+04  d E =-.101452E+04
  11 F= -.10149774E+04 E0= -.10149617E+04  d E =-.101498E+04
  12 F= -.10150214E+04 E0= -.10150065E+04  d E =-.101502E+04
   1 F= -.10150432E+04 E0= -.10150281E+04  d E =-.301594E-01
   1 F= -.10131177E+04 E0= -.10131032E+04  d E =-.289660E-01
   1 F= -.10131191E+04 E0= -.10131044E+04  d E =-.294538E-01
   1 F= -.10129272E+04 E0= -.10129108E+04  d E =-.101293E+04
   2 F= -.10146882E+04 E0= -.10146725E+04  d E =-.101469E+04
   3 F= -.10148283E+04 E0= -.10148116E+04  d E =-.101483E+04
   4 F= -.10151741E+04 E0= -.10151574E+04  d E =-.101517E+04
   5 F= -.10141471E+04 E0= -.10141326E+04  d E =-.101415E+04
   6 F= -.10152476E+04 E0= -.10152321E+04  d E =-.101525E+04
   7 F= -.10149791E+04 E0= -.10149649E+04  d E =-.101498E+04
   8 F= -.10152851E+04 E0= -.10152699E+04  d E =-.101529E+04
   9 F= -.10150997E+04 E0= -.10150846E+04  d E =-.101510E+04
  10 F= -.10153102E+04 E0= -.10152958E+04  d E =-.101531E+04
  11 F= -.10152935E+04 E0= -.10152793E+04  d E =-.101529E+04
  12 F= -.10153310E+04 E0= -.10153168E+04  d E =-.101533E+04
  13 F= -.10139146E+04 E0= -.10139005E+04  d E =-.101391E+04
  14 F= -.10152047E+04 E0= -.10151927E+04  d E =-.101520E+04
  15 F= -.10152086E+04 E0= -.10151946E+04  d E =-.101521E+04
  16 F= -.10134195E+04 E0= -.10134034E+04  d E =-.101342E+04
  17 F= -.10152262E+04 E0= -.10152109E+04  d E =-.101523E+04
  18 F= -.10150772E+04 E0= -.10150611E+04  d E =-.101508E+04
  19 F= -.10131289E+04 E0= -.10131138E+04  d E =-.101313E+04
   1 F= -.10151060E+04 E0= -.10150900E+04  d E =-.319248E-01
   1 F= -.10153509E+04 E0= -.10153368E+04  d E =-.282332E-01

       N       E                     dE             d eps       ncg     rms          rms(c)
DAV:   1    -0.101535740497E+04   -0.10154E+04   -0.11269E-01   870   0.232E-01    0.520E+00
DAV:   2    -0.101535059125E+04    0.68137E-02   -0.20037E-02   600   0.144E-01    0.284E+00
DAV:   3    -0.101535094547E+04   -0.35422E-03   -0.44316E-03   540   0.948E-02
   1 F= -.10153509E+04 E0= -.10153368E+04  d E =-.282332E-01

  free  energy   TOTEN  =     -1015.35094547 eV
  energy  without entropy=    -1015.32271225  energy(sigma->0) =    -1015.33682886
```

It started from the neutral state's atoms. In 37 steps F fell by 0.33 eV, E0 ended at −1015.3368 eV, and the largest force ended at 1.010 eV/Å. The relaxation hadn't ended, with about 0.11 eV still to gain, so the energy is an upper bound. Its electrons are even in number, and this run had no unpaired spins. The last 22 of those steps, a run of their own, and the second sampling of k took 105 min of wall time on 60 CPU cores.

Its atoms are F 1 to 88, Nb 89, Mo 90 to 101 and Hf 102 to 104. These are the relaxed atoms nearest to the defect, and any others that moved far.

| Atom | From the defect (Å) | Offset x, y, z (Å) | Moved (Å) |
|---|---|---|---|
| Nb89 (the defect's) | 0.00 | 0.00 0.00 0.00 | 0.46 |
| F11 | 1.82 | 1.22 0.38 −1.30 | 0.16 |
| F13 | 1.85 | −0.38 1.27 1.28 | 0.29 |
| F87 | 1.94 | −1.56 −1.04 −0.50 | 0.24 |
| F26 | 2.01 | 1.64 −0.22 1.14 | 0.46 |
| F59 | 2.07 | −1.08 1.39 −1.08 | 0.75 |
| F44 | 2.16 | 0.82 −1.98 −0.30 | 0.48 |
| F12 | 2.20 | −0.65 −1.24 1.69 | 0.27 |
| F16 | 3.25 | −0.70 −0.61 −3.12 | 0.18 |
| F19 | 3.29 | 2.04 2.56 0.34 | 0.05 |
| Hf102 | 3.46 | 2.41 −2.29 0.95 | 0.45 |
| Hf104 | 3.54 | −2.28 −2.39 1.27 | 0.16 |
| F70 | 3.57 | −3.21 −0.45 1.50 | 0.20 |
| F43 | 3.70 | 3.48 −1.13 −0.54 | 0.24 |
| F63 | 3.71 | −2.86 2.31 0.49 | 0.35 |
| Mo97 | 3.98 | −2.10 3.26 −0.88 | 0.30 |
| F10 | 4.06 | 1.72 −2.52 2.67 | 0.43 |
| F68 | 4.59 | −1.18 3.73 −2.39 | 0.61 |
| F56 | 4.66 | 4.05 −1.41 1.81 | 0.39 |
| F31 | 4.77 | 1.02 −4.54 1.03 | 0.50 |
| F32 | 4.85 | −0.74 −3.94 2.74 | 0.52 |
| F67 | 4.87 | −3.51 2.75 −1.97 | 0.42 |
| F27 | 5.55 | 1.07 5.09 1.93 | 0.40 |
| Mo93 | 6.07 | 0.22 −5.55 2.43 | 0.36 |

VASP's levels round the last filled one were these, in eV.

```
 k-point     1 :       0.2300   -0.2300    0.2920
  band No.  band energies     occupation
    396      -3.3936      2.00000
    397      -3.3543      2.00000
    398      -3.2927      2.00000
    399      -3.2581      2.00000
    400      -3.2047      2.00000
    401       1.0396      1.20095
    402       1.0523      0.51872
    403       1.0628      0.16493
    404       1.0679      0.08081
    405       1.0764      0.01890
    406       1.0797      0.00983
    407       1.0830      0.00486
```

The mean potential at the atoms differs from the perfect cell's so that −0.067 eV is added to each, and the perfect cell's highest filled level, −3.236 eV, is taken away. The shares are from VASP's projections on the atoms.

| Band | Level (eV) | Filling | Atoms spanned | Largest shares |
|---|---|---|---|---|
| 401 | 4.21 | 0.60 | 7.7 | Mo97 33%, Mo96 7%, Mo91 6% |
| 402 | 4.22 | 0.26 | 8.4 | Mo93 30%, Mo91 9%, Mo97 7% |

The orbital that holds the electron, or part of it, spans 8.4 atoms and lies near the conduction band's edge, so the electron has gone to the band. From this start the defect doesn't localise that carrier, so this isn't counted as a charge state of its own. The carrier is taken as free, which leaves out any weaker binding.

##### Its transition levels

Its lowest states cross where E_F = (4.57 − (−0.34))/1 = 4.91 eV, from +1 to 0.

#### The O-on-F substitute, on site F13

##### Charge +1, with two parallel spins

VASP printed this energy after each step of the relaxation, in eV, and then these last iterations.

```
   1 F= -.10376433E+04 E0= -.10376388E+04  d E =-.884161E-02  mag=     2.0000
   1 F= -.10382275E+04 E0= -.10382275E+04  d E =-.103823E+04  mag=     2.0000
   2 F= -.10384970E+04 E0= -.10384970E+04  d E =-.103850E+04  mag=     2.0000
   3 F= -.10386348E+04 E0= -.10386348E+04  d E =-.103863E+04  mag=     2.0000
   4 F= -.10387802E+04 E0= -.10387802E+04  d E =-.103878E+04  mag=     2.0000
   5 F= -.10388157E+04 E0= -.10388157E+04  d E =-.103882E+04  mag=     2.0000
   6 F= -.10388591E+04 E0= -.10388591E+04  d E =-.103886E+04  mag=     2.0000
   7 F= -.10388748E+04 E0= -.10388748E+04  d E =-.103887E+04  mag=     2.0000
   8 F= -.10388987E+04 E0= -.10388987E+04  d E =-.103890E+04  mag=     2.0000
   9 F= -.10388992E+04 E0= -.10388992E+04  d E =-.103890E+04  mag=     2.0000
  10 F= -.10389019E+04 E0= -.10389019E+04  d E =-.103890E+04  mag=     2.0000
  11 F= -.10389031E+04 E0= -.10389031E+04  d E =-.103890E+04  mag=     2.0000
  12 F= -.10389070E+04 E0= -.10389070E+04  d E =-.103891E+04  mag=     2.0000
  13 F= -.10389049E+04 E0= -.10389049E+04  d E =-.103890E+04  mag=     2.0000
  14 F= -.10389081E+04 E0= -.10389081E+04  d E =-.103891E+04  mag=     2.0000
  15 F= -.10389052E+04 E0= -.10389052E+04  d E =-.103891E+04  mag=     2.0000
  16 F= -.10389095E+04 E0= -.10389095E+04  d E =-.103891E+04  mag=     2.0000
  17 F= -.10388690E+04 E0= -.10388690E+04  d E =-.103887E+04  mag=     2.0000
  18 F= -.10389103E+04 E0= -.10389103E+04  d E =-.103891E+04  mag=     2.0000
  19 F= -.10389078E+04 E0= -.10389078E+04  d E =-.103891E+04  mag=     2.0000
   1 F= -.10389090E+04 E0= -.10389090E+04  d E =-.117956E-18  mag=     2.0000

       N       E                     dE             d eps       ncg     rms          rms(c)
DAV:   1    -0.103890901853E+04   -0.10389E+04   -0.21138E-05   848   0.806E-03    0.708E-03
DAV:   2    -0.103890901864E+04   -0.10749E-06   -0.41473E-06   848   0.323E-03    0.730E-03
DAV:   3    -0.103890901871E+04   -0.71450E-07   -0.16811E-06   848   0.187E-03
   1 F= -.10389090E+04 E0= -.10389090E+04  d E =-.117956E-18  mag=     2.0000

  free  energy   TOTEN  =     -1038.90901871 eV
  energy  without entropy=    -1038.90901871  energy(sigma->0) =    -1038.90901871
```

It has 2 holes more than the nominal charges would give. It started from the neutral state's atoms. In 21 steps F fell by 1.27 eV, E0 ended at −1038.9090 eV, and the largest force ended at 0.119 eV/Å. The cell's moment was held at 2.00 μB. The relaxation and the second sampling of k took 82 min of wall time on 16 CPU cores.

Its atoms are O 1, F 2 to 88, Mo 89 to 100 and Hf 101 to 104. These are the relaxed atoms nearest to the defect, and any others that moved far or hold much spin, with the moments that VASP found in their spheres.

| Atom | From the defect (Å) | Offset x, y, z (Å) | Moved (Å) | Moment (μB) |
|---|---|---|---|---|
| O1 (the defect's) | 0.00 | 0.00 0.00 0.00 | 0.26 | 1.50 |
| Mo90 | 2.24 | −0.77 2.06 0.42 | 0.39 | −0.05 |
| F57 | 2.26 | 0.83 −0.35 2.08 | 0.40 | 0.11 |
| F12 | 2.35 | −2.05 −1.10 0.28 | 0.35 | 0.06 |
| F19 | 2.58 | −1.44 1.13 1.82 | 0.26 | 0.01 |
| F24 | 2.60 | 0.11 2.34 −1.13 | 0.20 | 0.02 |
| F64 | 2.61 | 0.83 2.13 1.25 | 0.06 | 0.01 |
| F23 | 2.64 | −2.13 1.44 −0.60 | 0.14 | 0.01 |
| F25 | 2.89 | −1.31 −1.00 −2.37 | 0.05 | 0.01 |
| F55 | 2.95 | 2.65 −1.29 0.08 | 0.06 | 0.00 |
| F43 | 3.03 | 0.24 −2.88 0.93 | 0.12 | 0.00 |
| F60 | 3.10 | 0.87 −2.28 −1.92 | 0.04 | 0.00 |
| Hf103 | 3.14 | 1.85 −1.93 1.64 | 0.09 | 0.00 |
| F77 | 3.20 | 1.12 0.50 −2.96 | 0.03 | 0.00 |
| F7 | 4.02 | −1.41 3.67 0.84 | 0.35 | −0.01 |

VASP's levels round the last filled one were these, in eV.

```
 spin component 1
 k-point     1 :       0.2300   -0.2300    0.2920
  band No.  band energies     occupation
    395      -3.4370      1.00000
    396      -3.4114      1.00000
    397      -3.3861      1.00000
    398      -3.3488      1.00000
    399      -3.1845      1.00000
    400      -3.1263      1.00000
    401      -0.1535      0.00000
    402      -0.0573      0.00000
    403      -0.0269      0.00000
    404       0.8735      0.00000
    405       0.8893      0.00000
    406       0.8951      0.00000
 spin component 2
 k-point     1 :       0.2300   -0.2300    0.2920
  band No.  band energies     occupation
    393      -3.4235      1.00000
    394      -3.4009      1.00000
    395      -3.3683      1.00000
    396      -3.3482      1.00000
    397      -3.1844      1.00000
    398      -3.1257      1.00000
    399      -0.8138      0.00000
    400      -0.7861      0.00000
    401      -0.1282      0.00000
    402       0.1061      0.00000
    403       0.1204      0.00000
    404       0.8744      0.00000
```

The mean potential at the atoms differs from the perfect cell's so that +0.003 eV is added to each, and the perfect cell's highest filled level, −3.236 eV, is taken away. The shares are from VASP's projections on the atoms.

| Spin | Band | Level (eV) | Filling | Atoms spanned | Largest shares |
|---|---|---|---|---|---|
| up | 400 | 0.11 | 1.00 | 2.9 | F8 43%, F11 40%, F47 3% |
| up | 401 | 3.08 | 0.00 | 1.9 | Mo90 72%, F64 8%, F23 8% |
| up | 402 | 3.18 | 0.00 | 1.9 | Mo90 72%, F64 8%, F23 8% |
| up | 403 | 3.21 | 0.00 | 1.9 | Mo90 72%, F24 9%, F19 9% |
| down | 398 | 0.11 | 1.00 | 2.9 | F8 43%, F11 40%, F47 3% |
| down | 399 | 2.42 | 0.00 | 2.5 | O1 60%, Mo90 15%, F57 8% |
| down | 400 | 2.45 | 0.00 | 2.1 | O1 67%, Mo90 12%, F24 5% |
| down | 401 | 3.11 | 0.00 | 1.9 | Mo90 72%, F19 7%, F64 7% |
| down | 402 | 3.34 | 0.00 | 2.4 | Mo90 62%, O1 16%, F7 7% |
| down | 403 | 3.36 | 0.00 | 2.3 | Mo90 64%, O1 15%, F7 8% |

VASP's potentials at the atoms were these, in eV.

```
       1 -81.5408       2 -83.9956       3 -83.9049       4 -84.0215       5 -83.9193
       6 -84.0198       7 -86.2477       8 -82.6940       9 -84.0638      10 -83.8570
      11 -82.7221      12 -83.2338      13 -83.9185      14 -82.8827      15 -83.9198
      16 -83.8543      17 -84.1686      18 -83.9064      19 -85.6142      20 -84.1984
      21 -84.0147      22 -84.0300      23 -85.5020      24 -85.5421      25 -83.9322
      26 -83.8503      27 -84.0322      28 -84.1284      29 -83.9188      30 -83.9285
      31 -83.9873      32 -84.1310      33 -83.8547      34 -83.8774      35 -84.0255
      36 -84.0090      37 -83.9396      38 -84.0104      39 -84.1325      40 -84.1199
      41 -83.9116      42 -83.9816      43 -83.8577      44 -83.8880      45 -84.0281
      46 -83.9819      47 -83.9899      48 -83.9275      49 -83.9184      50 -84.2478
      51 -82.7711      52 -84.1052      53 -83.8792      54 -82.7588      55 -82.9438
      56 -83.9358      57 -83.4687      58 -83.8522      59 -84.1984      60 -83.9042
      61 -84.0587      62 -83.8478      63 -84.2109      64 -85.5765      65 -83.8698
      66 -83.9227      67 -84.2535      68 -84.2470      69 -83.8977      70 -83.9449
      71 -84.0343      72 -84.0686      73 -83.9004      74 -83.9372      75 -83.9983
      76 -84.0644      77 -83.8696      78 -83.9032      79 -83.9933      80 -84.0637
      81 -83.8786      82 -83.8749      83 -84.0460      84 -84.1510      85 -83.8762
      86 -83.8731      87 -83.8671      88 -83.9667      89 -81.5596      90 -82.9165
      91 -81.4849      92 -81.6465      93 -81.6635      94 -81.5424      95 -81.4791
      96 -81.8188      97 -81.4971      98 -81.6331      99 -81.6490     100 -81.4631
     101 -48.0348     102 -47.8209     103 -48.1182     104 -47.8585
```

The point-charge model gives +0.398 eV for the images. Beyond 5.01 Å the 64 far atoms' potentials differ from the model's by +0.016 V, with a scatter of 0.095 V. So E_corr = 0.398 − (+1)(0.016) = +0.383 eV.

E_defect − E_perfect = −1038.9090 − (−1041.2238) = 2.315 eV.

With the second sampling of k the same atoms gave this.

```
   1 F= -.10389141E+04 E0= -.10389141E+04  d E =-.774926E-32  mag=     2.0000
```

There the difference is −1038.9141 − (−1041.2293) = 2.315 eV. The error bar is √(0.000² + 0.095² + 0.007²), which is rounded to 0.10 eV.

Against the pure elements, with E_F = 0, E_f = 2.315 + (0.383) + (−2.857) − (−5.676) + (+1)(−4.252) = 1.26 ± 0.10 eV. It becomes 1.26 + (0.04) − (0.00) = 1.31 eV when F-rich and 1.26 + (−2.63) − (−2.13) = 0.77 eV when F-poor.

##### Charge +1, another start

VASP printed this energy after each step of the relaxation, in eV, and then these last iterations.

```
   1 F= -.10366320E+04 E0= -.10366256E+04  d E =-.127598E-01
   1 F= -.10367142E+04 E0= -.10367107E+04  d E =-.103671E+04
   2 F= -.10364680E+04 E0= -.10364680E+04  d E =-.103647E+04
   3 F= -.10368829E+04 E0= -.10368798E+04  d E =-.103688E+04
   4 F= -.10369966E+04 E0= -.10369966E+04  d E =-.103700E+04
   5 F= -.10375175E+04 E0= -.10375175E+04  d E =-.103752E+04
   6 F= -.10376842E+04 E0= -.10376842E+04  d E =-.103768E+04
   7 F= -.10364645E+04 E0= -.10364645E+04  d E =-.103646E+04
   8 F= -.10378562E+04 E0= -.10378562E+04  d E =-.103786E+04
   9 F= -.10380366E+04 E0= -.10380366E+04  d E =-.103804E+04
  10 F= -.10380989E+04 E0= -.10380989E+04  d E =-.103810E+04
  11 F= -.10381458E+04 E0= -.10381458E+04  d E =-.103815E+04
  12 F= -.10381688E+04 E0= -.10381688E+04  d E =-.103817E+04
  13 F= -.10381906E+04 E0= -.10381906E+04  d E =-.103819E+04
  14 F= -.10382032E+04 E0= -.10382032E+04  d E =-.103820E+04
  15 F= -.10382158E+04 E0= -.10382158E+04  d E =-.103822E+04
  16 F= -.10381964E+04 E0= -.10381964E+04  d E =-.103820E+04
  17 F= -.10382370E+04 E0= -.10382370E+04  d E =-.103824E+04
  18 F= -.10382478E+04 E0= -.10382478E+04  d E =-.103825E+04
  19 F= -.10382476E+04 E0= -.10382476E+04  d E =-.103825E+04
  20 F= -.10382534E+04 E0= -.10382534E+04  d E =-.103825E+04
  21 F= -.10382563E+04 E0= -.10382563E+04  d E =-.103826E+04
  22 F= -.10382617E+04 E0= -.10382617E+04  d E =-.103826E+04
  23 F= -.10382643E+04 E0= -.10382643E+04  d E =-.103826E+04
  24 F= -.10382681E+04 E0= -.10382681E+04  d E =-.103827E+04
  25 F= -.10382519E+04 E0= -.10382519E+04  d E =-.103825E+04
  26 F= -.10382698E+04 E0= -.10382698E+04  d E =-.103827E+04
  27 F= -.10382686E+04 E0= -.10382686E+04  d E =-.103827E+04
  28 F= -.10382737E+04 E0= -.10382737E+04  d E =-.103827E+04
  29 F= -.10382750E+04 E0= -.10382750E+04  d E =-.103827E+04
  30 F= -.10382725E+04 E0= -.10382725E+04  d E =-.103827E+04
  31 F= -.10382766E+04 E0= -.10382766E+04  d E =-.103828E+04
  32 F= -.10382558E+04 E0= -.10382558E+04  d E =-.103826E+04
  33 F= -.10382780E+04 E0= -.10382780E+04  d E =-.103828E+04
  34 F= -.10382658E+04 E0= -.10382658E+04  d E =-.103827E+04
  35 F= -.10382792E+04 E0= -.10382792E+04  d E =-.103828E+04
   1 F= -.10382812E+04 E0= -.10382812E+04  d E =-.408665E-12

       N       E                     dE             d eps       ncg     rms          rms(c)
DAV:   1    -0.103828117980E+04   -0.10383E+04   -0.25413E-04   424   0.279E-02    0.256E-02
DAV:   2    -0.103828118678E+04   -0.69844E-05   -0.69927E-05   424   0.140E-02    0.326E-02
DAV:   3    -0.103828118927E+04   -0.24842E-05   -0.27021E-05   424   0.737E-03
   1 F= -.10382812E+04 E0= -.10382812E+04  d E =-.408665E-12

  free  energy   TOTEN  =     -1038.28118927 eV
  energy  without entropy=    -1038.28118927  energy(sigma->0) =    -1038.28118927
```

It has 2 holes more than the nominal charges would give. It started from the neutral state's atoms. In 37 steps F fell by 1.65 eV, E0 ended at −1038.2812 eV, and the largest force ended at 0.089 eV/Å. Its electrons are even in number, and this run had no unpaired spins. The relaxation and the second sampling of k took 121 min of wall time on 16 CPU cores.

Its atoms are O 1, F 2 to 88, Mo 89 to 100 and Hf 101 to 104. These are the relaxed atoms nearest to the defect, and any others that moved far.

| Atom | From the defect (Å) | Offset x, y, z (Å) | Moved (Å) |
|---|---|---|---|
| O1 (the defect's) | 0.00 | 0.00 0.00 0.00 | 0.74 |
| F19 | 1.45 | −0.79 0.36 1.17 | 0.44 |
| Mo90 | 1.89 | −0.19 1.85 −0.38 | 0.47 |
| F23 | 2.52 | −1.79 1.39 −1.11 | 0.25 |
| F64 | 2.53 | 1.25 2.09 0.69 | 0.26 |
| F12 | 2.57 | −2.09 −1.48 −0.25 | 0.13 |
| F57 | 2.63 | 1.44 −0.55 2.13 | 0.07 |
| F25 | 3.05 | −0.92 −1.15 −2.67 | 0.12 |
| F43 | 3.08 | 0.59 −2.95 0.65 | 0.06 |
| F24 | 3.10 | 0.56 2.41 −1.88 | 0.36 |
| F55 | 3.25 | 2.91 −1.43 −0.19 | 0.14 |
| F7 | 3.31 | −1.04 3.09 0.57 | 0.12 |
| Hf103 | 3.39 | 2.25 −2.10 1.43 | 0.09 |
| F60 | 3.50 | 1.26 −2.40 −2.22 | 0.07 |

VASP's levels round the last filled one were these, in eV.

```
 k-point     1 :       0.2300   -0.2300    0.2920
  band No.  band energies     occupation
    394      -3.3122      2.00000
    395      -3.2814      2.00000
    396      -3.1758      2.00000
    397      -3.1648      2.00000
    398      -3.0984      2.00000
    399      -3.0667      2.00000
    400      -0.5086      0.00000
    401      -0.4265      0.00000
    402      -0.3471      0.00000
    403       0.8871      0.00000
    404       0.9067      0.00000
    405       0.9167      0.00000
```

The mean potential at the atoms differs from the perfect cell's so that +0.006 eV is added to each, and the perfect cell's highest filled level, −3.236 eV, is taken away. The shares are from VASP's projections on the atoms.

| Band | Level (eV) | Filling | Atoms spanned | Largest shares |
|---|---|---|---|---|
| 398 | 0.14 | 1.00 | 3.1 | F54 40%, F51 39%, F4 3% |
| 399 | 0.17 | 1.00 | 3 | F11 41%, F8 41% |
| 400 | 2.73 | 0.00 | 1.9 | Mo90 70%, O1 8%, F23 7% |
| 401 | 2.82 | 0.00 | 1.9 | Mo90 72%, F23 9%, F64 9% |
| 402 | 2.89 | 0.00 | 3.5 | Mo90 44%, F19 21%, O1 20% |

VASP's potentials at the atoms were these, in eV.

```
       1 -82.7036       2 -84.0601       3 -83.8539       4 -83.9477       5 -83.9873
       6 -83.9844       7 -86.2378       8 -82.6330       9 -83.9941      10 -83.9110
      11 -82.6336      12 -82.7803      13 -83.7863      14 -82.7199      15 -83.8817
      16 -83.8646      17 -84.3057      18 -83.9314      19 -87.4665      20 -84.1988
      21 -83.9891      22 -84.0279      23 -85.6405      24 -86.8080      25 -83.9618
      26 -83.7476      27 -83.9847      28 -84.0383      29 -84.0436      30 -83.9803
      31 -83.9395      32 -84.0248      33 -83.9141      34 -83.9036      35 -84.0919
      36 -84.0878      37 -83.9284      38 -83.9295      39 -84.2153      40 -84.2078
      41 -83.9046      42 -83.9020      43 -83.7248      44 -83.7721      45 -84.1191
      46 -83.9590      47 -83.9346      48 -84.0763      49 -83.8997      50 -84.1673
      51 -82.6657      52 -84.0351      53 -83.9253      54 -82.6663      55 -82.7486
      56 -83.7762      57 -82.7695      58 -83.8204      59 -84.1749      60 -83.9079
      61 -84.2264      62 -83.8377      63 -84.1657      64 -85.6308      65 -83.8512
      66 -83.8792      67 -84.1570      68 -84.1811      69 -83.8832      70 -83.7801
      71 -83.9680      72 -84.0454      73 -83.9962      74 -84.1000      75 -83.9430
      76 -83.9974      77 -83.9220      78 -83.9719      79 -84.0992      80 -84.2135
      81 -83.8510      82 -83.8089      83 -84.1551      84 -84.3317      85 -83.8595
      86 -83.8181      87 -83.7725      88 -83.7979      89 -81.5577      90 -83.1415
      91 -81.5477      92 -81.5814      93 -81.7481      94 -81.5061      95 -81.4570
      96 -81.7643      97 -81.5821      98 -81.5790      99 -81.7757     100 -81.4238
     101 -47.7291     102 -47.7013     103 -47.7401     104 -47.7205
```

The point-charge model gives +0.398 eV for the images. Beyond 5.01 Å the 66 far atoms' potentials differ from the model's by +0.017 V, with a scatter of 0.118 V. So E_corr = 0.398 − (+1)(0.017) = +0.382 eV.

E_defect − E_perfect = −1038.2812 − (−1041.2238) = 2.943 eV.

With the second sampling of k the same atoms gave this.

```
   1 F= -.10382860E+04 E0= -.10382860E+04  d E =-.134699E-55
```

There the difference is −1038.2860 − (−1041.2293) = 2.943 eV. The error bar is √(0.001² + 0.118² + 0.003²), which is rounded to 0.12 eV.

Against the pure elements, with E_F = 0, E_f = 2.943 + (0.382) + (−2.857) − (−5.676) + (+1)(−4.252) = 1.89 ± 0.12 eV. It becomes 1.89 + (0.04) − (0.00) = 1.93 eV when F-rich and 1.89 + (−2.63) − (−2.13) = 1.40 eV when F-poor. The first start shown for this charge has a formation energy lower by 0.627 eV, and that one counts.

##### Charge 0

VASP printed this energy after each step of the relaxation, in eV, and then these last iterations.

```
   1 F= -.10388608E+04 E0= -.10388602E+04  d E =-.108602E-02  mag=     1.0000
   1 F= -.10397210E+04 E0= -.10397210E+04  d E =-.103972E+04  mag=     1.0000
   2 F= -.10400880E+04 E0= -.10400880E+04  d E =-.104009E+04  mag=     1.0000
   3 F= -.10403845E+04 E0= -.10403845E+04  d E =-.104038E+04  mag=     1.0000
   4 F= -.10404647E+04 E0= -.10404647E+04  d E =-.104046E+04  mag=     1.0000
   5 F= -.10404043E+04 E0= -.10404043E+04  d E =-.104040E+04  mag=     1.0000
   6 F= -.10405407E+04 E0= -.10405407E+04  d E =-.104054E+04  mag=     1.0000
   7 F= -.10405835E+04 E0= -.10405835E+04  d E =-.104058E+04  mag=     1.0000
   8 F= -.10406098E+04 E0= -.10406098E+04  d E =-.104061E+04  mag=     1.0000
   9 F= -.10406328E+04 E0= -.10406328E+04  d E =-.104063E+04  mag=     1.0000
  10 F= -.10406451E+04 E0= -.10406451E+04  d E =-.104065E+04  mag=     1.0000
  11 F= -.10406587E+04 E0= -.10406587E+04  d E =-.104066E+04  mag=     1.0000
  12 F= -.10406735E+04 E0= -.10406735E+04  d E =-.104067E+04  mag=     1.0000
  13 F= -.10406905E+04 E0= -.10406905E+04  d E =-.104069E+04  mag=     1.0000
  14 F= -.10406974E+04 E0= -.10406974E+04  d E =-.104070E+04  mag=     1.0000
  15 F= -.10401934E+04 E0= -.10401934E+04  d E =-.104019E+04  mag=     1.0000
  16 F= -.10406989E+04 E0= -.10406989E+04  d E =-.104070E+04  mag=     1.0000
  17 F= -.10407006E+04 E0= -.10407006E+04  d E =-.104070E+04  mag=     1.0000
  18 F= -.10406914E+04 E0= -.10406914E+04  d E =-.104069E+04  mag=     1.0000
  19 F= -.10407022E+04 E0= -.10407022E+04  d E =-.104070E+04  mag=     1.0000
  20 F= -.10407038E+04 E0= -.10407038E+04  d E =-.104070E+04  mag=     1.0000
  21 F= -.10406942E+04 E0= -.10406942E+04  d E =-.104069E+04  mag=     1.0000
  22 F= -.10407060E+04 E0= -.10407060E+04  d E =-.104071E+04  mag=     1.0000
  23 F= -.10407080E+04 E0= -.10407080E+04  d E =-.104071E+04  mag=     1.0000
  24 F= -.10406948E+04 E0= -.10406948E+04  d E =-.104069E+04  mag=     1.0000
  25 F= -.10407109E+04 E0= -.10407109E+04  d E =-.104071E+04  mag=     1.0000
  26 F= -.10407119E+04 E0= -.10407119E+04  d E =-.104071E+04  mag=     1.0000
  27 F= -.10407129E+04 E0= -.10407129E+04  d E =-.104071E+04  mag=     1.0000
  28 F= -.10407127E+04 E0= -.10407127E+04  d E =-.104071E+04  mag=     1.0000
  29 F= -.10404086E+04 E0= -.10404086E+04  d E =-.104041E+04  mag=     1.0000
  30 F= -.10406950E+04 E0= -.10406950E+04  d E =-.104069E+04  mag=     1.0000
   1 F= -.10406965E+04 E0= -.10406965E+04  d E =-.117487E-22  mag=     1.0000
   1 F= -.10407134E+04 E0= -.10407134E+04  d E =-.748934E-24  mag=     1.0000

       N       E                     dE             d eps       ncg     rms          rms(c)
DAV:   1    -0.104071342116E+04   -0.10407E+04   -0.38315E-04   912   0.341E-02    0.337E-02
DAV:   2    -0.104071343078E+04   -0.96192E-05   -0.90728E-05   872   0.168E-02    0.399E-02
DAV:   3    -0.104071343362E+04   -0.28396E-05   -0.35394E-05   896   0.888E-03
   1 F= -.10407134E+04 E0= -.10407134E+04  d E =-.748934E-24  mag=     1.0000

  free  energy   TOTEN  =     -1040.71343362 eV
  energy  without entropy=    -1040.71343362  energy(sigma->0) =    -1040.71343362
```

It has 1 hole more than the nominal charges would give. It started from PET-MAD's structure, with the bonds round one or two ions bent to hold the extra charge, slightly shaken. In 33 steps F fell by 1.85 eV, E0 ended at −1040.7134 eV, and the largest force ended at 0.172 eV/Å. The cell's moment is 1.00 μB. The relaxation and the second sampling of k took 106 min of wall time on 16 CPU cores.

Its atoms are O 1, F 2 to 88, Mo 89 to 100 and Hf 101 to 104. These are the relaxed atoms nearest to the defect, and any others that moved far or hold much spin, with the moments that VASP found in their spheres.

| Atom | From the defect (Å) | Offset x, y, z (Å) | Moved (Å) | Moment (μB) |
|---|---|---|---|---|
| O1 (the defect's) | 0.00 | 0.00 0.00 0.00 | 0.44 | 0.77 |
| Mo90 | 1.91 | −0.79 1.73 0.19 | 0.17 | −0.09 |
| F19 | 2.30 | −1.54 0.71 1.55 | 0.33 | 0.09 |
| F24 | 2.57 | 0.10 2.19 −1.33 | 0.50 | 0.04 |
| F57 | 2.61 | 0.90 −0.22 2.43 | 0.18 | 0.01 |
| F64 | 2.67 | 0.67 2.32 1.14 | 0.08 | −0.01 |
| Hf103 | 2.70 | 1.56 −1.67 1.44 | 0.14 | 0.00 |
| F55 | 2.76 | 2.54 −1.06 −0.05 | 0.09 | 0.01 |
| F43 | 2.78 | −0.06 −2.67 0.78 | 0.08 | 0.00 |
| F12 | 2.83 | −2.57 −1.17 −0.07 | 0.09 | 0.00 |
| F23 | 2.85 | −2.27 1.49 −0.85 | 0.09 | −0.01 |
| F60 | 3.03 | 0.69 −2.13 −2.05 | 0.03 | 0.00 |
| F25 | 3.08 | −1.51 −0.87 −2.54 | 0.04 | 0.00 |
| F67 | 3.23 | 2.71 1.52 −0.89 | 0.07 | 0.00 |

VASP's levels round the last filled one were these, in eV.

```
 spin component 1
 k-point     1 :       0.2300   -0.2300    0.2920
  band No.  band energies     occupation
    395      -3.3486      1.00000
    396      -3.2119      1.00000
    397      -3.2054      1.00000
    398      -3.1774      1.00000
    399      -3.1605      1.00000
    400      -2.9474      1.00000
    401       0.8529      0.00000
    402       0.9027      0.00000
    403       0.9161      0.00000
    404       0.9294      0.00000
    405       0.9313      0.00000
    406       0.9386      0.00000
 spin component 2
 k-point     1 :       0.2300   -0.2300    0.2920
  band No.  band energies     occupation
    394      -3.2253      1.00000
    395      -3.2077      1.00000
    396      -3.1874      1.00000
    397      -3.1626      1.00000
    398      -3.1221      1.00000
    399      -2.4963      1.00000
    400      -0.6184      0.00000
    401       0.8352      0.00000
    402       0.9033      0.00000
    403       0.9164      0.00000
    404       0.9301      0.00000
    405       0.9367      0.00000
```

The mean potential at the atoms differs from the perfect cell's so that −0.017 eV is added to each, and the perfect cell's highest filled level, −3.236 eV, is taken away. The shares are from VASP's projections on the atoms.

| Spin | Band | Level (eV) | Filling | Atoms spanned | Largest shares |
|---|---|---|---|---|---|
| up | 400 | 0.27 | 1.00 | 3.8 | O1 38%, F57 32%, F55 8% |
| up | 401 | 4.07 | 0.00 | 2.6 | Mo90 61%, F23 5%, F64 5% |
| down | 399 | 0.72 | 1.00 | 3 | O1 54%, F57 16%, F64 8% |
| down | 400 | 2.60 | 0.00 | 3 | O1 51%, Mo90 21%, F19 14% |

E_defect − E_perfect = −1040.7134 − (−1041.2238) = 0.510 eV.

With the second sampling of k the same atoms gave this.

```
   1 F= -.10407195E+04 E0= -.10407195E+04  d E =-.260914E-42  mag=     1.0000
```

There the difference is −1040.7195 − (−1041.2293) = 0.510 eV. The error bar is √(0.000² + 0.004²), which is rounded to 0.01 eV.

Against the pure elements, with E_F = 0, E_f = 0.510 + (−2.857) − (−5.676) = 3.33 ± 0.01 eV. It becomes 3.33 + (0.04) − (0.00) = 3.37 eV when F-rich and 3.33 + (−2.63) − (−2.13) = 2.83 eV when F-poor.

##### Charge −1

VASP printed this energy after each step of the relaxation, in eV, and then these last iterations.

```
   1 F= -.10407784E+04 E0= -.10407784E+04  d E =-.164222E-15
   1 F= -.10414583E+04 E0= -.10414583E+04  d E =-.104146E+04
   2 F= -.10417408E+04 E0= -.10417408E+04  d E =-.104174E+04
   3 F= -.10418600E+04 E0= -.10418600E+04  d E =-.104186E+04
   4 F= -.10419932E+04 E0= -.10419932E+04  d E =-.104199E+04
   5 F= -.10420439E+04 E0= -.10420439E+04  d E =-.104204E+04
   6 F= -.10421939E+04 E0= -.10421939E+04  d E =-.104219E+04
   7 F= -.10421045E+04 E0= -.10421045E+04  d E =-.104210E+04
   8 F= -.10423187E+04 E0= -.10423187E+04  d E =-.104232E+04
   9 F= -.10424659E+04 E0= -.10424659E+04  d E =-.104247E+04
  10 F= -.10424633E+04 E0= -.10424633E+04  d E =-.104246E+04
  11 F= -.10425140E+04 E0= -.10425140E+04  d E =-.104251E+04
  12 F= -.10425199E+04 E0= -.10425199E+04  d E =-.104252E+04
  13 F= -.10425383E+04 E0= -.10425383E+04  d E =-.104254E+04
  14 F= -.10425329E+04 E0= -.10425329E+04  d E =-.104253E+04
  15 F= -.10425430E+04 E0= -.10425430E+04  d E =-.104254E+04
  16 F= -.10425457E+04 E0= -.10425457E+04  d E =-.104255E+04
  17 F= -.10425501E+04 E0= -.10425501E+04  d E =-.104255E+04
  18 F= -.10425498E+04 E0= -.10425498E+04  d E =-.104255E+04
   1 F= -.10425517E+04 E0= -.10425517E+04  d E =-.120824E-18

       N       E                     dE             d eps       ncg     rms          rms(c)
...
DAV:   3    -0.104255712861E+04    0.54899E-01   -0.15882E-01  1056   0.138E+00    0.935E-01
DAV:   4    -0.104255408264E+04    0.30460E-02   -0.52932E-02   884   0.521E-01    0.547E-01
DAV:   5    -0.104255239922E+04    0.16834E-02   -0.19190E-02   872   0.337E-01    0.245E-01
DAV:   6    -0.104255199094E+04    0.40828E-03   -0.27727E-03   864   0.151E-01    0.139E-01
DAV:   7    -0.104255176499E+04    0.22596E-03   -0.31807E-03   888   0.167E-01    0.690E-02
DAV:   8    -0.104255173995E+04    0.25038E-04   -0.48923E-04   528   0.577E-02
   1 F= -.10425517E+04 E0= -.10425517E+04  d E =-.120824E-18

  free  energy   TOTEN  =     -1042.55173995 eV
  energy  without entropy=    -1042.55173995  energy(sigma->0) =    -1042.55173995
```

At this charge every ion could keep its nominal one. It started from the perfect crystal's positions, slightly shaken. In 20 steps F fell by 1.77 eV, E0 ended at −1042.5517 eV, and the largest force ended at 0.043 eV/Å. Its electrons are even in number, and this run had no unpaired spins. The relaxation and the second sampling of k took 40 min of wall time on 16 CPU cores.

Its atoms are O 1, F 2 to 88, Mo 89 to 100 and Hf 101 to 104. These are the relaxed atoms nearest to the defect, and any others that moved far.

| Atom | From the defect (Å) | Offset x, y, z (Å) | Moved (Å) |
|---|---|---|---|
| O1 (the defect's) | 0.00 | 0.00 0.00 0.00 | 0.68 |
| Mo90 | 1.73 | −0.85 1.50 0.07 | 0.55 |
| Hf103 | 2.30 | 1.33 −1.43 1.22 | 0.28 |
| F19 | 2.51 | −2.05 0.48 1.38 | 0.76 |
| F64 | 2.55 | 0.48 2.22 1.14 | 0.30 |
| F57 | 2.58 | 0.78 −0.12 2.45 | 0.34 |
| F55 | 2.64 | 2.48 −0.89 −0.18 | 0.17 |
| F43 | 2.65 | −0.23 −2.57 0.60 | 0.16 |
| F24 | 2.77 | −0.10 2.43 −1.33 | 0.45 |
| F23 | 2.81 | −2.26 1.25 −1.11 | 0.50 |
| F60 | 3.05 | 0.54 −2.05 −2.19 | 0.11 |
| F12 | 3.06 | −2.77 −1.25 −0.36 | 0.37 |
| F67 | 3.25 | 2.58 1.66 −1.09 | 0.11 |
| F25 | 3.29 | −1.65 −0.81 −2.73 | 0.12 |
| F7 | 3.54 | −1.84 2.91 0.83 | 0.78 |
| Hf101 | 3.85 | −3.32 −1.31 1.44 | 0.31 |
| Hf104 | 5.66 | 4.02 −3.38 2.11 | 0.35 |

These pairs are much closer than any of their kind in the perfect crystal: Mo–Hf at 3.83 Å.

VASP's levels round the last filled one were these, in eV.

```
 k-point     1 :       0.2300   -0.2300    0.2920
  band No.  band energies     occupation
    395      -2.7759      2.00000
    396      -2.7283      2.00000
    397      -2.6140      2.00000
    398      -2.5772      2.00000
    399      -2.3947      2.00000
    400      -2.3136      2.00000
    401       0.7477      0.00000
    402       0.7559      0.00000
    403       0.7599      0.00000
    404       0.7633      0.00000
    405       0.7765      0.00000
    406       0.7946      0.00000
```

The mean potential at the atoms differs from the perfect cell's so that −0.045 eV is added to each, and the perfect cell's highest filled level, −3.236 eV, is taken away. The shares are from VASP's projections on the atoms.

| Band | Level (eV) | Filling | Atoms spanned | Largest shares |
|---|---|---|---|---|
| 395 | 0.42 | 1.00 | 9.8 | F55 18%, F57 15%, F54 12% |
| 396 | 0.46 | 1.00 | 4.5 | F12 39%, F14 25%, F55 7% |
| 397 | 0.58 | 1.00 | 8.9 | F12 17%, F7 17%, F57 13% |
| 398 | 0.61 | 1.00 | 3.8 | F12 48%, F7 12%, F19 6% |
| 399 | 0.80 | 1.00 | 4.3 | O1 35%, F57 31%, F19 6% |
| 400 | 0.88 | 1.00 | 5.6 | O1 32%, F64 22%, F19 9% |
| 401 | 3.94 | 0.00 | 10.1 | Mo97 22%, Mo94 14%, Mo89 11% |
| 402 | 3.95 | 0.00 | 9.1 | Mo97 24%, Mo94 16%, Mo89 10% |
| 403 | 3.95 | 0.00 | 8.4 | Mo97 28%, Mo91 14%, Mo89 9% |
| 404 | 3.95 | 0.00 | 10.8 | Mo94 17%, Mo97 16%, Mo89 11% |
| 405 | 3.97 | 0.00 | 10.3 | Mo89 23%, Mo94 16%, Mo92 7% |
| 406 | 3.99 | 0.00 | 12.4 | Mo89 20%, Mo94 11%, Mo99 8% |

VASP's potentials at the atoms were these, in eV.

```
       1 -78.8956       2 -84.2331       3 -84.2446       4 -84.2528       5 -84.3126
       6 -84.2488       7 -82.6588       8 -82.6456       9 -84.2236      10 -84.2611
      11 -82.6556      12 -82.1436      13 -83.3384      14 -82.2407      15 -84.3092
      16 -84.2827      17 -84.2364      18 -84.3379      19 -83.1974      20 -84.1559
      21 -84.2700      22 -84.3379      23 -83.3120      24 -83.6085      25 -84.3423
      26 -83.6145      27 -84.2294      28 -84.2131      29 -84.2704      30 -84.2781
      31 -84.2944      32 -84.2293      33 -84.2845      34 -84.2854      35 -84.3011
      36 -84.2687      37 -84.3374      38 -84.2423      39 -84.2613      40 -84.2111
      41 -84.3436      42 -84.2700      43 -83.6245      44 -83.4243      45 -84.2707
      46 -84.3236      47 -84.2733      48 -84.3371      49 -84.2186      50 -84.0718
      51 -82.3808      52 -84.2177      53 -84.2862      54 -82.3689      55 -82.3395
      56 -83.4689      57 -82.2401      58 -84.2871      59 -84.1946      60 -84.2943
      61 -84.2752      62 -84.2893      63 -84.1972      64 -83.1499      65 -84.2344
      66 -84.2299      67 -84.1090      68 -84.0720      69 -84.2822      70 -83.2023
      71 -84.2888      72 -84.2158      73 -84.3111      74 -84.3282      75 -84.2987
      76 -84.2569      77 -84.2786      78 -84.3302      79 -84.3065      80 -84.2868
      81 -84.2980      82 -84.2247      83 -84.2577      84 -84.1951      85 -84.3047
      86 -84.2306      87 -83.1690      88 -83.3802      89 -81.8776      90 -80.4736
      91 -81.8667      92 -81.8220      93 -81.8378      94 -81.8821      95 -81.8297
      96 -81.7090      97 -81.8995      98 -81.8453      99 -81.8514     100 -81.8409
     101 -47.5014     102 -47.5854     103 -47.5235     104 -47.4313
```

The point-charge model gives +0.398 eV for the images. Beyond 5.01 Å the 67 far atoms' potentials differ from the model's by −0.057 V, with a scatter of 0.181 V. So E_corr = 0.398 − (−1)(−0.057) = +0.341 eV.

E_defect − E_perfect = −1042.5517 − (−1041.2238) = −1.328 eV.

With the second sampling of k the same atoms gave this.

```
   1 F= -.10425572E+04 E0= -.10425572E+04  d E =-.277516E-22
```

There the difference is −1042.5572 − (−1041.2293) = −1.328 eV. The error bar is √(0.000² + 0.181² + 0.001²), which is rounded to 0.18 eV.

Against the pure elements, with E_F = 0, E_f = −1.328 + (0.341) + (−2.857) − (−5.676) + (−1)(−4.252) = 6.08 ± 0.18 eV. It becomes 6.08 + (0.04) − (0.00) = 6.13 eV when F-rich and 6.08 + (−2.63) − (−2.13) = 5.59 eV when F-poor.

##### Its transition levels

Its lowest states cross where E_F = (3.33 − (1.26))/1 = 2.07 eV, from +1 to 0 and E_F = (6.08 − (3.33))/1 = 2.76 eV, from 0 to −1.

#### The H interstitial, from void 8

##### Charge +1

VASP printed this energy after each step of the relaxation, in eV, and then these last iterations.

```
   1 F= -.10450498E+04 E0= -.10450498E+04  d E =-.132862E-13
   1 F= -.10449953E+04 E0= -.10449953E+04  d E =-.104500E+04
   2 F= -.10451528E+04 E0= -.10451528E+04  d E =-.104515E+04
   3 F= -.10451957E+04 E0= -.10451957E+04  d E =-.104520E+04
   4 F= -.10452093E+04 E0= -.10452093E+04  d E =-.104521E+04
   5 F= -.10452211E+04 E0= -.10452211E+04  d E =-.104522E+04
   6 F= -.10452259E+04 E0= -.10452259E+04  d E =-.104523E+04
   7 F= -.10452324E+04 E0= -.10452324E+04  d E =-.104523E+04
   8 F= -.10452384E+04 E0= -.10452384E+04  d E =-.104524E+04
   9 F= -.10452428E+04 E0= -.10452428E+04  d E =-.104524E+04
  10 F= -.10452463E+04 E0= -.10452463E+04  d E =-.104525E+04
  11 F= -.10452493E+04 E0= -.10452493E+04  d E =-.104525E+04
  12 F= -.10452512E+04 E0= -.10452512E+04  d E =-.104525E+04
  13 F= -.10452536E+04 E0= -.10452536E+04  d E =-.104525E+04
  14 F= -.10452547E+04 E0= -.10452547E+04  d E =-.104525E+04
  15 F= -.10452563E+04 E0= -.10452563E+04  d E =-.104526E+04
  16 F= -.10452566E+04 E0= -.10452566E+04  d E =-.104526E+04
  17 F= -.10452575E+04 E0= -.10452575E+04  d E =-.104526E+04
  18 F= -.10452579E+04 E0= -.10452579E+04  d E =-.104526E+04
   1 F= -.10452581E+04 E0= -.10452581E+04  d E =-.134982E-13

       N       E                     dE             d eps       ncg     rms          rms(c)
...
DAV:   2    -0.104529136695E+04    0.52749E-01   -0.25646E-01   828   0.115E+00    0.125E+00
DAV:   3    -0.104525952393E+04    0.31843E-01   -0.74309E-02   936   0.923E-01    0.622E-01
DAV:   4    -0.104525891339E+04    0.61054E-03   -0.28511E-02   848   0.378E-01    0.399E-01
DAV:   5    -0.104525838273E+04    0.53065E-03   -0.63630E-03   880   0.200E-01    0.208E-01
DAV:   6    -0.104525814447E+04    0.23826E-03   -0.80653E-04   576   0.931E-02    0.923E-02
DAV:   7    -0.104525805494E+04    0.89530E-04   -0.67393E-04   576   0.894E-02
   1 F= -.10452581E+04 E0= -.10452581E+04  d E =-.134982E-13

  free  energy   TOTEN  =     -1045.25805494 eV
  energy  without entropy=    -1045.25805494  energy(sigma->0) =    -1045.25805494
```

At this charge every ion could keep its nominal one. It started from PET-MAD's structure, slightly shaken. In 20 steps F fell by 0.21 eV, E0 ended at −1045.2580 eV, and the largest force ended at 0.040 eV/Å. Its electrons are even in number, and this run had no unpaired spins. The relaxation and the second sampling of k took 32 min of wall time on 16 CPU cores.

Its atoms are H 1, F 2 to 89, Mo 90 to 101 and Hf 102 to 105. These are the relaxed atoms nearest to the defect, and any others that moved far.

| Atom | From the defect (Å) | Offset x, y, z (Å) | Moved (Å) |
|---|---|---|---|
| H1 (the defect's) | 0.00 | 0.00 0.00 0.00 |  |
| F14 | 1.07 | −0.80 −0.68 0.19 | 0.62 |
| F20 | 1.25 | 1.06 0.57 −0.33 | 0.20 |
| F21 | 2.46 | −1.58 1.67 −0.86 | 0.03 |
| F15 | 2.53 | 0.43 −0.14 2.49 | 0.05 |
| Hf102 | 2.68 | −0.49 −2.58 −0.55 | 0.30 |
| F12 | 2.72 | 0.32 −1.78 −2.03 | 0.10 |
| F28 | 2.88 | 0.08 2.54 1.36 | 0.06 |
| F27 | 2.91 | 1.07 −2.61 0.72 | 0.13 |
| F24 | 2.94 | 0.38 0.92 −2.76 | 0.09 |
| Mo91 | 3.04 | 1.94 1.35 −1.92 | 0.13 |
| F60 | 3.23 | −2.29 −0.37 −2.25 | 0.06 |
| F86 | 3.25 | −2.37 1.07 1.95 | 0.06 |
| F7 | 3.44 | 1.22 2.92 −1.35 | 0.09 |

VASP's levels round the last filled one were these, in eV.

```
 k-point     1 :       0.2300   -0.2300    0.2920
  band No.  band energies     occupation
    395      -3.4776      2.00000
    396      -3.4593      2.00000
    397      -3.4562      2.00000
    398      -3.3020      2.00000
    399      -3.2965      2.00000
    400      -3.2658      2.00000
    401       0.2826      0.00000
    402       0.2916      0.00000
    403       0.4789      0.00000
    404       0.8512      0.00000
    405       0.8583      0.00000
    406       0.8702      0.00000
```

The mean potential at the atoms differs from the perfect cell's so that +0.008 eV is added to each, and the perfect cell's highest filled level, −3.236 eV, is taken away. The shares are from VASP's projections on the atoms.

| Band | Level (eV) | Filling | Atoms spanned | Largest shares |
|---|---|---|---|---|
| 400 | −0.02 | 1.00 | 3.8 | F8 36%, F11 35%, F48 4% |
| 401 | 3.53 | 0.00 | 1.8 | Mo91 73%, F7 8%, F25 8% |
| 402 | 3.54 | 0.00 | 1.8 | Mo91 72%, F65 8%, F25 8% |
| 403 | 3.72 | 0.00 | 1.9 | Mo91 72%, F7 7%, F24 7% |

VASP's potentials at the atoms were these, in eV.

```
       1 -41.5276       2 -83.9543       3 -83.9954       4 -83.9883       5 -83.9222
       6 -83.9199       7 -84.8222       8 -82.8893       9 -84.0071      10 -83.8735
      11 -82.8844      12 -83.3902      13 -84.2262      14 -85.2818      15 -83.8947
      16 -84.7924      17 -83.8384      18 -84.0091      19 -83.8588      20 -84.7006
      21 -84.2002      22 -83.8965      23 -83.9195      24 -84.8019      25 -85.3852
      26 -83.8791      27 -84.1100      28 -84.0108      29 -84.0419      30 -83.9125
      31 -83.9123      32 -83.9837      33 -84.0456      34 -83.8981      35 -83.9151
      36 -83.9424      37 -83.9356      38 -83.9308      39 -83.9628      40 -84.0028
      41 -83.9789      42 -83.9119      43 -83.9365      44 -83.9806      45 -84.6139
      46 -83.9176      47 -84.0226      48 -84.0392      49 -83.9470      50 -83.8872
      51 -84.3184      52 -82.8777      53 -84.0781      54 -83.8860      55 -82.9491
      56 -82.8831      57 -84.0582      58 -82.8888      59 -83.9301      60 -84.2014
      61 -83.8541      62 -83.9951      63 -83.8530      64 -84.1830      65 -84.8318
      66 -83.8583      67 -83.9166      68 -84.3231      69 -84.3353      70 -83.8807
      71 -84.0624      72 -84.1406      73 -84.1105      74 -83.9083      75 -83.9355
      76 -84.0303      77 -84.0496      78 -83.9106      79 -83.9310      80 -83.9248
      81 -83.9643      82 -83.9348      83 -84.0209      84 -83.9615      85 -84.0106
      86 -83.9276      87 -84.0209      88 -84.2486      89 -83.9997      90 -81.4762
      91 -82.4003      92 -81.5002      93 -81.6023      94 -81.5607      95 -81.5273
      96 -81.4629      97 -81.8503      98 -81.5118      99 -81.6654     100 -81.5526
     101 -81.5642     102 -48.7710     103 -48.0649     104 -47.9438     105 -48.0032
```

The point-charge model gives +0.398 eV for the images. Beyond 5.01 Å the 62 far atoms' potentials differ from the model's by +0.022 V, with a scatter of 0.093 V. So E_corr = 0.398 − (+1)(0.022) = +0.376 eV.

E_defect − E_perfect = −1045.2580 − (−1041.2238) = −4.034 eV.

With the second sampling of k the same atoms gave this.

```
   1 F= -.10452632E+04 E0= -.10452632E+04  d E =-.193723E-11
```

There the difference is −1045.2632 − (−1041.2293) = −4.034 eV. The error bar is √(0.000² + 0.093² + 0.001²), which is rounded to 0.09 eV.

Against the pure elements, with E_F = 0, E_f = −4.034 + (0.376) − (−3.410) + (+1)(−4.252) = −4.50 ± 0.09 eV. It becomes −4.50 − (−3.31) = −1.19 eV when F-rich and −4.50 − (−0.64) = −3.86 eV when F-poor.

##### Charge −1

VASP printed this energy after each step of the relaxation, in eV, and then these last iterations.

```
   1 F= -.10429059E+04 E0= -.10428993E+04  d E =-.131772E-01  mag=     2.0000
   1 F= -.10429650E+04 E0= -.10429588E+04  d E =-.104296E+04  mag=     2.0000
   2 F= -.10435928E+04 E0= -.10435868E+04  d E =-.104359E+04  mag=     2.0000
   3 F= -.10435557E+04 E0= -.10435501E+04  d E =-.104356E+04  mag=     2.0000
   4 F= -.10436728E+04 E0= -.10436671E+04  d E =-.104367E+04  mag=     2.0000
   5 F= -.10435645E+04 E0= -.10435587E+04  d E =-.104356E+04  mag=     2.0000
   6 F= -.10437312E+04 E0= -.10437257E+04  d E =-.104373E+04  mag=     2.0000
   7 F= -.10436294E+04 E0= -.10436234E+04  d E =-.104363E+04  mag=     2.0000
   8 F= -.10428011E+04 E0= -.10427955E+04  d E =-.104280E+04  mag=     2.0000
   9 F= -.10436385E+04 E0= -.10436334E+04  d E =-.104364E+04  mag=     2.0000
  10 F= -.10435446E+04 E0= -.10435390E+04  d E =-.104354E+04  mag=     2.0000
  11 F= -.10436930E+04 E0= -.10436872E+04  d E =-.104369E+04  mag=     2.0000
  12 F= -.10436405E+04 E0= -.10436351E+04  d E =-.104364E+04  mag=     2.0000
  13 F= -.10435117E+04 E0= -.10435065E+04  d E =-.104351E+04  mag=     2.0000
   1 F= -.10437090E+04 E0= -.10437037E+04  d E =-.106977E-01  mag=     2.0000
   1 F= -.10437417E+04 E0= -.10437364E+04  d E =-.106493E-01  mag=     2.0000

       N       E                     dE             d eps       ncg     rms          rms(c)
DAV:   1    -0.104374485678E+04   -0.10437E+04   -0.56976E-02  1248   0.127E-01    0.503E+00
DAV:   2    -0.104374203370E+04    0.28231E-02   -0.52585E-03  1024   0.106E-01    0.375E+00
DAV:   3    -0.104374170895E+04    0.32475E-03   -0.31895E-03   944   0.504E-02
   1 F= -.10437417E+04 E0= -.10437364E+04  d E =-.106493E-01  mag=     2.0000

  free  energy   TOTEN  =     -1043.74170895 eV
  energy  without entropy=    -1043.73105967  energy(sigma->0) =    -1043.73638431
```

It started from PET-MAD's structure, with the bonds round one or two ions bent to hold the extra charge, slightly shaken. In 16 steps F fell by 0.84 eV, E0 ended at −1043.7364 eV, and the largest force ended at 0.631 eV/Å. The relaxation hadn't ended, with about 0.12 eV still to gain, so the energy is an upper bound. The cell's moment is 2.00 μB. The relaxation and the second sampling of k took 316 min of wall time on 16 CPU cores.

Its atoms are H 1, F 2 to 89, Mo 90 to 101 and Hf 102 to 105. These are the relaxed atoms nearest to the defect, and any others that moved far or hold much spin, with the moments that VASP found in their spheres.

| Atom | From the defect (Å) | Offset x, y, z (Å) | Moved (Å) | Moment (μB) |
|---|---|---|---|---|
| H1 (the defect's) | 0.00 | 0.00 0.00 0.00 |  | 0.00 |
| F20 | 1.01 | 0.92 0.38 −0.16 | 0.25 | 0.01 |
| F14 | 1.36 | −1.05 −0.85 0.18 | 0.53 | 0.00 |
| F21 | 2.47 | −1.72 1.56 −0.86 | 0.05 | 0.00 |
| F15 | 2.56 | 0.28 −0.34 2.52 | 0.02 | 0.00 |
| Hf102 | 2.77 | −0.69 −2.64 −0.51 | 0.21 | 0.00 |
| F28 | 2.77 | −0.01 2.38 1.42 | 0.03 | 0.00 |
| F24 | 2.82 | 0.20 0.78 −2.71 | 0.12 | −0.01 |
| F12 | 2.85 | 0.18 −2.00 −2.03 | 0.17 | 0.00 |
| Mo91 | 2.90 | 1.80 1.22 −1.91 | 0.17 | 0.72 |
| F27 | 2.96 | 0.90 −2.72 0.73 | 0.10 | 0.00 |
| F7 | 3.29 | 1.02 2.82 −1.37 | 0.17 | 0.04 |
| F86 | 3.36 | −2.51 0.92 2.03 | 0.04 | 0.00 |
| F42 | 3.37 | 2.49 0.95 2.06 | 0.03 | 0.00 |
| Mo97 | 3.88 | −3.24 1.12 −1.81 | 0.05 | 0.27 |
| Mo93 | 4.50 | −0.74 3.99 1.93 | 0.02 | 0.11 |
| Mo99 | 6.13 | 4.26 3.98 1.90 | 0.02 | 0.15 |

VASP's levels round the last filled one were these, in eV.

```
 spin component 1
 k-point     1 :       0.2300   -0.2300    0.2920
  band No.  band energies     occupation
    397      -3.3856      1.00000
    398      -3.3799      1.00000
    399      -3.2895      1.00000
    400      -3.0665      1.00000
    401       0.8923      1.00000
    402       0.9470      0.71997
    403       0.9657      0.22928
    404       0.9795      0.04330
    405       0.9901      0.00677
    406       1.0011      0.00059
    407       1.0084      0.00008
    408       1.0164      0.00001
 spin component 2
 k-point     1 :       0.2300   -0.2300    0.2920
  band No.  band energies     occupation
    395      -3.3962      1.00000
    396      -3.3797      1.00000
    397      -3.3253      1.00000
    398      -3.2430      1.00000
    399      -3.1638      1.00000
    400      -3.0634      1.00000
    401       1.0647      0.00000
    402       1.0741      0.00000
    403       1.0753      0.00000
    404       1.0907      0.00000
    405       1.0997      0.00000
    406       1.1049      0.00000
```

The mean potential at the atoms differs from the perfect cell's so that −0.101 eV is added to each, and the perfect cell's highest filled level, −3.236 eV, is taken away. The shares are from VASP's projections on the atoms.

| Spin | Band | Level (eV) | Filling | Atoms spanned | Largest shares |
|---|---|---|---|---|---|
| up | 401 | 4.03 | 1.00 | 2.4 | Mo91 63%, F7 8%, F16 8% |
| up | 402 | 4.08 | 0.72 | 8.5 | Mo97 28%, Mo99 15%, Mo92 7% |
| up | 403 | 4.10 | 0.23 | 11.9 | Mo93 19%, Mo97 14%, Mo101 11% |
| down | 400 | 0.07 | 1.00 | 4.4 | F16 34%, F65 22%, F7 20% |
| down | 401 | 4.20 | 0.00 | 7.8 | Mo92 21%, Mo98 20%, Mo96 17% |

The orbital that holds the electron, or part of it, spans 11.9 atoms and lies near the conduction band's edge, so the electron has gone to the band. From this start the defect doesn't localise that carrier, so this isn't counted as a charge state of its own. The carrier is taken as free, which leaves out any weaker binding.

##### Charge −1, another start, started in void 1, away from the host's anions

VASP printed this energy after each step of the relaxation, in eV, and then these last iterations.

```
   1 F= -.10401058E+04 E0= -.10400967E+04  d E =-.181789E-01
   1 F= -.10398238E+04 E0= -.10398140E+04  d E =-.103982E+04
   2 F= -.10404355E+04 E0= -.10404291E+04  d E =-.104044E+04
   3 F= -.10406048E+04 E0= -.10405981E+04  d E =-.104060E+04
   4 F= -.10409201E+04 E0= -.10409137E+04  d E =-.104092E+04
   5 F= -.10412973E+04 E0= -.10412898E+04  d E =-.104130E+04
   6 F= -.10419223E+04 E0= -.10419142E+04  d E =-.104192E+04
   7 F= -.10426094E+04 E0= -.10426001E+04  d E =-.104261E+04
   8 F= -.10419817E+04 E0= -.10419708E+04  d E =-.104198E+04
   9 F= -.10429017E+04 E0= -.10428924E+04  d E =-.104290E+04
  10 F= -.10423944E+04 E0= -.10423852E+04  d E =-.104239E+04
  11 F= -.10431063E+04 E0= -.10430948E+04  d E =-.104311E+04
  12 F= -.10431358E+04 E0= -.10431241E+04  d E =-.104314E+04
  13 F= -.10431752E+04 E0= -.10431643E+04  d E =-.104318E+04
  14 F= -.10432292E+04 E0= -.10432188E+04  d E =-.104323E+04
  15 F= -.10412567E+04 E0= -.10412461E+04  d E =-.104126E+04
  16 F= -.10431588E+04 E0= -.10431490E+04  d E =-.104316E+04
  17 F= -.10432484E+04 E0= -.10432377E+04  d E =-.104325E+04
  18 F= -.10431826E+04 E0= -.10431716E+04  d E =-.104318E+04
  19 F= -.10425939E+04 E0= -.10425822E+04  d E =-.104259E+04
  20 F= -.10430071E+04 E0= -.10429956E+04  d E =-.104301E+04
  21 F= -.10431703E+04 E0= -.10431588E+04  d E =-.104317E+04
   1 F= -.10432919E+04 E0= -.10432818E+04  d E =-.202682E-01
   1 F= -.10432933E+04 E0= -.10432832E+04  d E =-.203027E-01
   1 F= -.10433657E+04 E0= -.10433539E+04  d E =-.104337E+04
   2 F= -.10433875E+04 E0= -.10433758E+04  d E =-.104339E+04
   3 F= -.10422462E+04 E0= -.10422339E+04  d E =-.104225E+04
   4 F= -.10432367E+04 E0= -.10432244E+04  d E =-.104324E+04
   5 F= -.10433641E+04 E0= -.10433527E+04  d E =-.104336E+04
   6 F= -.10433720E+04 E0= -.10433622E+04  d E =-.104337E+04
   7 F= -.10433277E+04 E0= -.10433196E+04  d E =-.104333E+04
   8 F= -.10433686E+04 E0= -.10433563E+04  d E =-.104337E+04
   9 F= -.10432644E+04 E0= -.10432554E+04  d E =-.104326E+04
  10 F= -.10428796E+04 E0= -.10428653E+04  d E =-.104288E+04
  11 F= -.10431553E+04 E0= -.10431436E+04  d E =-.104316E+04
  12 F= -.10433179E+04 E0= -.10433083E+04  d E =-.104332E+04
   1 F= -.10433723E+04 E0= -.10433595E+04  d E =-.256913E-01
   1 F= -.10433999E+04 E0= -.10433881E+04  d E =-.235986E-01

       N       E                     dE             d eps       ncg     rms          rms(c)
DAV:   1    -0.104340454703E+04   -0.10434E+04   -0.57051E-02   585   0.119E-01    0.370E+00
DAV:   2    -0.104340033862E+04    0.42084E-02   -0.65757E-03   585   0.897E-02    0.232E+00
DAV:   3    -0.104339985584E+04    0.48278E-03   -0.31915E-03   525   0.509E-02
   1 F= -.10433999E+04 E0= -.10433881E+04  d E =-.235986E-01

  free  energy   TOTEN  =     -1043.39985584 eV
  energy  without entropy=    -1043.37625728  energy(sigma->0) =    -1043.38805656
```

It started from the perfect crystal's positions, slightly shaken. In 38 steps F fell by 3.29 eV, E0 ended at −1043.3881 eV, and the largest force ended at 0.384 eV/Å. Its electrons are even in number, and this run had no unpaired spins. The last 15 of those steps, a run of their own, and the second sampling of k took 62 min of wall time on 60 CPU cores.

Its atoms are H 1, F 2 to 89, Mo 90 to 101 and Hf 102 to 105. These are the relaxed atoms nearest to the defect, and any others that moved far.

| Atom | From the defect (Å) | Offset x, y, z (Å) | Moved (Å) |
|---|---|---|---|
| H1 (the defect's) | 0.00 | 0.00 0.00 0.00 |  |
| F19 | 1.03 | 0.97 −0.32 0.09 | 0.42 |
| F17 | 1.33 | −1.20 0.53 −0.23 | 0.36 |
| F18 | 2.49 | −1.18 −2.00 0.91 | 0.12 |
| F26 | 2.57 | 1.36 2.02 −0.82 | 0.08 |
| F23 | 2.57 | 0.67 0.11 −2.48 | 0.33 |
| F12 | 2.58 | 0.33 1.79 1.82 | 0.07 |
| Mo90 | 2.66 | 2.16 0.52 −1.47 | 0.26 |
| F41 | 3.00 | 0.22 −2.77 −1.11 | 0.15 |
| F66 | 3.14 | −2.19 −1.33 −1.81 | 0.19 |
| Mo96 | 3.15 | −2.87 0.30 −1.26 | 0.15 |
| F45 | 3.21 | 0.37 −0.70 3.11 | 0.12 |
| F22 | 3.37 | 2.69 −1.22 −1.63 | 0.18 |
| F88 | 3.39 | −2.04 0.41 2.68 | 0.14 |

VASP's levels round the last filled one were these, in eV.

```
 k-point     1 :       0.2300   -0.2300    0.2920
  band No.  band energies     occupation
    396      -3.4569      2.00000
    397      -3.3628      2.00000
    398      -3.2889      2.00000
    399      -3.2603      2.00000
    400      -3.2584      2.00000
    401       1.0265      1.44634
    402       1.0492      0.30992
    403       1.0561      0.13220
    404       1.0601      0.07375
    405       1.0664      0.02551
    406       1.0728      0.00722
    407       1.0762      0.00342
```

The mean potential at the atoms differs from the perfect cell's so that −0.097 eV is added to each, and the perfect cell's highest filled level, −3.236 eV, is taken away. The shares are from VASP's projections on the atoms.

| Band | Level (eV) | Filling | Atoms spanned | Largest shares |
|---|---|---|---|---|
| 401 | 4.16 | 0.72 | 8.3 | Mo90 26%, Mo96 20%, Mo93 5% |
| 402 | 4.19 | 0.16 | 17.1 | Mo91 12%, Mo99 9%, Mo100 9% |

The orbital that holds the electron, or part of it, spans 17.1 atoms and lies near the conduction band's edge, so the electron has gone to the band. From this start the defect doesn't localise that carrier, so this isn't counted as a charge state of its own. The carrier is taken as free, which leaves out any weaker binding.

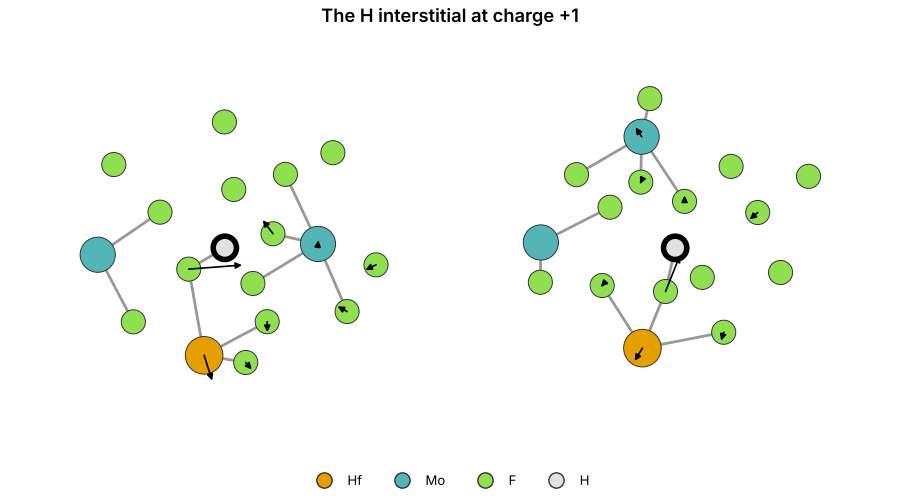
The relaxed atoms within 3.8 Å of the H interstitial at charge +1, in two views. The defect's own atom has a thick black ring. An arrow starts at an atom's new place and shows the move that brought it there, 2 times enlarged, where that is over 0.1 Å.

### All the dopants' energies

| Dopant | Charge | F-rich (eV) | F-poor (eV) | Error bar (eV) |
|---|---|---|---|---|
| Sc-on-Hf substitute | +1 | −0.59 | 2.08 | 0.18 |
| Sc-on-Hf substitute | 0 | 0.53 | 3.20 | 0.01 |
| Sc-on-Hf substitute | −1 | 3.13 | 5.80 | 0.09 |
| Nb-on-Mo substitute | 0 | 0.82 | 3.49 | 0.01 |
| Nb-on-Mo substitute | −1 | 2.95 | 5.62 | 0.23 |
| Nb-on-Hf substitute | +1 | −1.78 | −4.44 | 0.13 |
| Nb-on-Hf substitute | 0 | 3.13 | 0.46 | 0.01 |
| O-on-F substitute | +1 | 1.31 | 0.77 | 0.10 |
| O-on-F substitute | 0 | 3.37 | 2.83 | 0.01 |
| O-on-F substitute | −1 | 6.13 | 5.59 | 0.18 |
| H interstitial | +1 | −1.19 | −3.86 | 0.09 |

These are for a Fermi level at the valence band's top. A value that stays negative at the crystal's own Fermi level means that the dopant would alloy with it, or form a compound that wasn't counted.

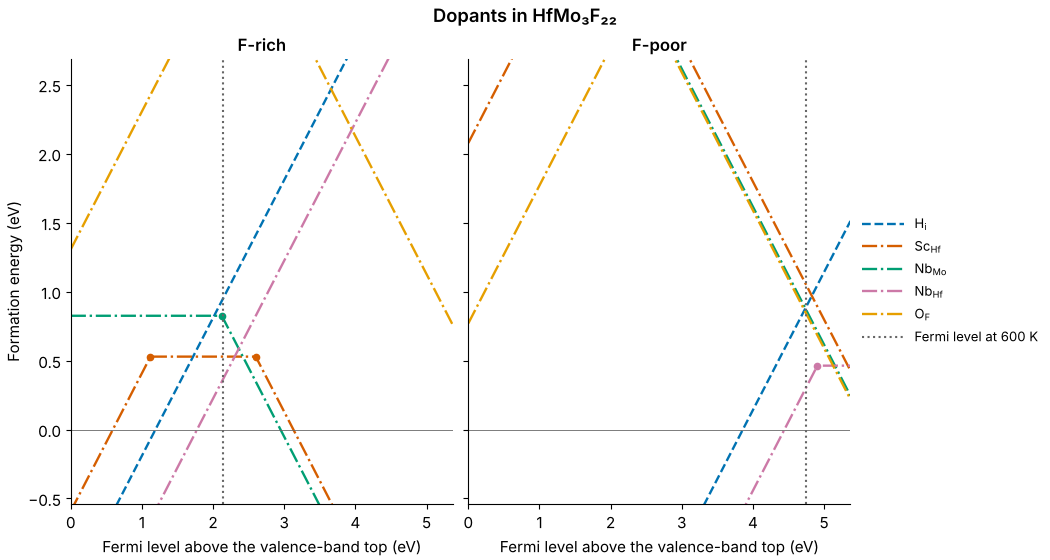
Each dopant's formation energy against the Fermi level, in the lowest of the charge states that gave an energy, under F-rich and F-poor conditions. A line's slope is the charge, and a dot is a transition level. Each dopant is as rich as its element and the binaries that were calculated allow, and its subscript is the site that it takes, or i between the sites. The dotted line is the Fermi level at which the undoped crystal is neutral at 600 K. Lines above 2.7 eV or below −0.5 eV are cut off.

| Dopant | Transition levels (eV above the valence band's top) |
|---|---|
| Sc-on-Hf substitute | (+1/0) at 1.12 ± 0.18; (0/−1) at 2.60 ± 0.09; at +1 a hole is mainly on a host F |
| Nb-on-Mo substitute | (0/−1) at 2.12 ± 0.23; at 0 the hole is mainly on a host F |
| Nb-on-Hf substitute | (+1/0) at 4.91 ± 0.12 (doubtful: partly filled orbitals at 0) |
| O-on-F substitute | (+1/0) at 2.07 ± 0.10; (0/−1) at 2.76 ± 0.18 |
| H interstitial | only +1 is known (no energy for charge 0) |

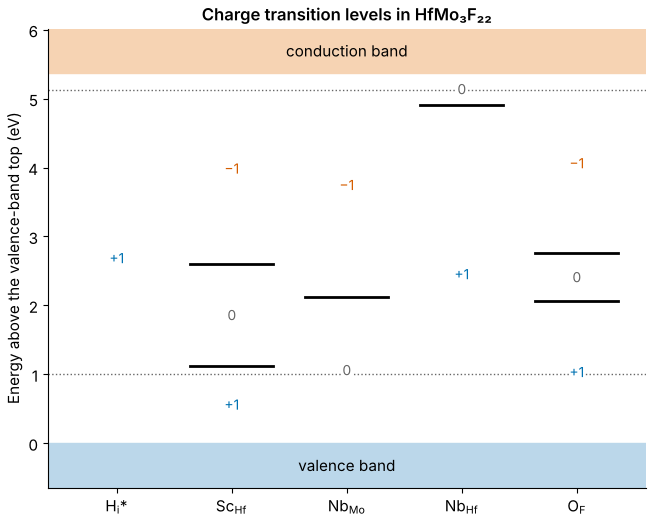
Each dopant's transition levels in the gap, as black bars, with the charge that it takes for a Fermi level between them. Only some charges were tried, so a level can be missing, most of all for a dear defect. One without a bar keeps one of those charges across the gap, and a range too narrow for a label has none. A star marks one for which some charge gave no energy, so that its levels may be incomplete or misplaced. The band edges are HSE06's, and the dotted lines are those of r²SCAN+rVV10.

### What doping would give

For each dopant the neutrality of the crystal was solved again, with 1.0×10¹⁸ of its atoms per cm³ put in whether or not they would dissolve. The native defects reach equilibrium with them at 600 K, and all are then frozen and cooled to 300 K. Where native defects are cheap they take up a dopant's charge, and the carriers stay near the undoped crystal's, which has under 1 holes and under 1 electrons per cm³ when F-rich and under 1 holes and 7.9×10¹⁰ electrons per cm³ when F-poor.

| Dopant | Condition | Fermi level at 600 K (eV) | Commonest native defect (cm⁻³) | Fermi level at 300 K (eV) | Free holes (cm⁻³) | Free electrons (cm⁻³) | Self-trapped carriers (cm⁻³) | The sought free carrier, middle 68% of 150 draws from the error bars |
|---|---|---|---|---|---|---|---|---|
| Sc-on-Hf substitute | F-rich | 1.90 | F interstitial, 1.1×10¹⁸ | 2.25 | under 1 | under 1 | under 1 | holes, under 1 |
| Sc-on-Hf substitute | F-poor | 4.54 | Mo-on-Hf antisite, 2.8×10²¹ | 4.34 | under 1 | 6.4×10³ | under 1 | holes, under 1 |
| Nb-on-Mo substitute | F-rich | 1.66 | F interstitial, 1.1×10¹⁸ | 1.89 | under 1 | under 1 | under 1 | holes, under 1 |
| Nb-on-Mo substitute | F-poor | 4.54 | Mo-on-Hf antisite, 2.8×10²¹ | 4.34 | under 1 | 6.4×10³ | under 1 | holes, under 1 |
| Nb-on-Hf substitute | F-rich | 3.07 | F interstitial, 1.8×10¹⁸ | 3.08 | under 1 | under 1 | under 1 | electrons, under 1 |
| Nb-on-Hf substitute | F-poor | 4.90 | Mo-on-Hf antisite, 2.8×10²¹ | 5.04 | under 1 | 4.9×10¹⁵ | under 1 | electrons, 2.8×10¹⁴ to 4.9×10¹⁶ |
| O-on-F substitute | F-rich | 2.41 | F interstitial, 1.1×10¹⁸ | 2.40 | under 1 | under 1 | under 1 | holes, under 1 |
| O-on-F substitute | F-poor | 4.54 | Mo-on-Hf antisite, 2.8×10²¹ | 4.34 | under 1 | 6.4×10³ | under 1 | holes, under 1 |
| H interstitial | F-rich | 3.07 | F interstitial, 1.8×10¹⁸ | 3.08 | under 1 | under 1 | under 1 | electrons, under 1 |
| H interstitial | F-poor | 4.94 | Mo-on-Hf antisite, 2.8×10²¹ | 5.18 | under 1 | 1.0×10¹⁸ | under 1 | electrons, 1.0×10¹⁸ |

### Limits

Each dopant was tried on one site, from one start for each charge, or from two spin states for a second carrier on an anion or in a d shell, and all of hydrogen's charges started from its neutral structure, and −1 was also started in the void furthest from the anions, where it may have bonded to a cation. One that would rather sit elsewhere, or pair with a native defect, could compensate itself, and that wasn't tested. The error bars leave out the cell's size and the functional. The levels and the carriers lack the H interstitial at 0, for which no run reached a usable energy. A missing state could change that dopant's free carriers either way.


